# Simulated properties of PtPb3Cl10, polymorph S12

The nominal charges in PtPb3Cl10 are Pt +4, Pb +2 and Cl -1. A structure search gave the polymorphs and their orderings their names. “The learned potential” is the interatomic potential of that search. Our DFT code, like VASP, is a plane-wave DFT code. These logs supplement a report on the compound, whose other calculations supply the inputs that aren't derived here.

S12, an ordered state, as relaxed in r²SCAN+rVV10 with no U, in fractional coordinates:
P21; a 7.230, b 12.388, c 8.431, α 90.0, β 99.0, γ 90.0
Pt 2a 0.783 0.821 0.012
Pb 2a 0.659 0.417 0.265
Pb 2a 0.775 0.195 0.690
Pb 2a 0.114 0.061 0.324
Cl 2a 0.599 0.628 0.409
Cl 2a 0.862 0.848 0.287
Cl 2a 0.189 0.708 0.634
Cl 2a 0.979 0.996 0.600
Cl 2a 0.519 0.267 0.971
Cl 2a 0.710 0.795 0.735
Cl 2a 0.089 0.875 0.000
Cl 2a 0.319 0.501 0.019
Cl 2a 0.123 0.142 0.961
Cl 2a 0.612 0.394 0.597
Pt has 6 Cl at 2.31–2.34 Å; Pb has 7 or 8 Cl at 2.78–3.35 Å.
By those neighbours, no two Pt share an anion; the Pb polyhedra share corners, edges and faces with one another and form a three-dimensional network. All the bonds between cations and anions together form a three-dimensional network.

A calculation below may use another cell or other axes, or relax the structure again.

## Magnetism of PtPb3Cl10, polymorph S12

These runs look for the magnetic ground state. They fix a Hubbard U, try several fillings of the open shells, and go on to compare spin orders where there are any to compare.

Starting structure, polymorph S12, as r²SCAN+rVV10 relaxed it
atoms  volume (Å³ an atom)
28     26.635

Our DFT code, linear response in r²SCAN+U, polymorph S12, in a first state, with U in = Pt 4.0 eV, cell repeated 1×1×1
Crystal: 28 atoms, lattice volume = 745.778 Å³
Pt (atom 20 and its equivalents): n₀ = 8.3910, χ₀ = -0.2398 eV⁻¹, χ = -0.1249 eV⁻¹, U = 3.838 eV

U by element, polymorph S12. The U used comes from the state before the last search, as the mean over that element's sites, and the last column is how far it moves when recalculated in that search's lowest state
element  U used (eV)  from             change (eV)
Pt       3.84         linear response  no usable value

Occupation-matrix control in r²SCAN+U, polymorph S12, Pt with 6 electrons: 9 of 9 starts converged, and the lowest 9 end within 1 meV an ion of each other
above lowest (eV an ion)  gap (eV)  moments (μB)
0.0000                    2.11      Pt -0.00,-0.00

Our DFT code, U-ramping in r²SCAN+U, polymorph S12 (some columns)
ramp step   1: up U = 0.0000 eV  F+E_penalty+E_count = -118300.23129984 eV  (n_scf = 17, accepted)
ramp step   2: up U = 0.2500 eV  F+E_penalty+E_count = -118299.97679270 eV  (n_scf = 8, accepted)
ramp step   3: up U = 0.5000 eV  F+E_penalty+E_count = -118299.72263359 eV  (n_scf = 8, accepted)
ramp step   4: up U = 1.0000 eV  F+E_penalty+E_count = -118299.21534380 eV  (n_scf = 9, accepted)
ramp step   5: up U = 1.5000 eV  F+E_penalty+E_count = -118298.70940355 eV  (n_scf = 9, accepted)
ramp step   6: up U = 2.2500 eV  F+E_penalty+E_count = -118297.95298061 eV  (n_scf = 9, accepted)
ramp step   7: up U = 3.0000 eV  F+E_penalty+E_count = -118297.19950553 eV  (n_scf = 9, accepted)
ramp step   8: up U = 3.7500 eV  F+E_penalty+E_count = -118296.44896114 eV  (n_scf = 9, accepted)
ramp step   9: up U = 3.8400 eV  F+E_penalty+E_count = -118296.35909287 eV  (n_scf = 7, accepted)

The routes to the ground state at that U, polymorph S12. Each is named for its start, which the run is free to leave. The fillings tried have the nominal charge's count of electrons, or one within an electron of it. Where none of them beat the state that the search began with, an element's lowest filling is that state's
route                          E (eV)         gap (eV)  moments (μB)
lowest of all                  -118296.35909  2.114     Pt -0.00,-0.00
each element's lowest filling  -118296.35909  2.114     Pt +0.00,+0.00
Our code's search              -118296.35909  2.114     Pt +0.00,+0.00
U-ramping                      -118296.35909  2.114     Pt -0.00,-0.00

### Limits

An order is the lowest only among the collinear ones that were tried, and on the one state of the open shells that they started from. Any temperature is for classical spins with fitted couplings. For an open f shell that isn't half filled, those leave out the shell's large anisotropy, and the temperature is no prediction.

## Thermal expansion and heat capacity of polymorph S12

The phonons here are calculated in the learned interatomic potential that was used for the structure search.

A harmonic crystal doesn't expand. A real one does because its frequencies change with strain, so that straining it can lower the phonons' free energy at the cost of some elastic energy. Two routes are taken. The first expands to first order about the static structure, which gives every direction. The second finds the least of the free energy over several volumes, which also gives the bulk modulus against temperature, but it keeps the static shape of the cell at each volume. Neither includes the change of frequency that the phonons' own amplitudes bring.

### Polymorph S12

The structure (P2_1, 28 atoms) was taken from DFT and relaxed again in the learned potential, since phonons need a structure at rest in the forces that are used. Its volume went from 26.635 to 26.254 Å³ per atom, a change of −1.4%, and the furthest that an atom moved within the cell was 0.061 Å. The conventional cell is then a = 7.216, b = 12.340 and c = 8.361 Å, with α = 90.0°, β = 99.1° and γ = 90.0°.

The force constants come from moving each of the 28 atoms of the primitive cell by ±0.02 Å along three axes, in a supercell of 224 atoms whose shortest repeat is 19.0 Å. On a mesh of 10×10×6 wave vectors, which avoids Γ, the frequencies reach 10.96 THz and average 4.51 THz. The lowest is 0.08 THz, so none is imaginary.

The mesh's modes are spread as follows, per atom of the crystal. Each mode is divided among the elements by their shares of its kinetic energy.

| Frequency (THz) | All | Cl | Pt | Pb |
| --- | --- | --- | --- | --- |
| 0.00 to 0.37 | 0.0095 | 0.0023 | 0.0011 | 0.0060 |
| 0.37 to 0.73 | 0.0975 | 0.0171 | 0.0068 | 0.0736 |
| 0.73 to 1.10 | 0.1890 | 0.0367 | 0.0155 | 0.1369 |
| 1.10 to 1.46 | 0.1974 | 0.0565 | 0.0268 | 0.1141 |
| 1.46 to 1.83 | 0.2101 | 0.0818 | 0.0280 | 0.1004 |
| 1.83 to 2.19 | 0.1558 | 0.0697 | 0.0159 | 0.0703 |
| 2.19 to 2.56 | 0.1242 | 0.0702 | 0.0110 | 0.0430 |
| 2.56 to 2.92 | 0.1590 | 0.1192 | 0.0036 | 0.0362 |
| 2.92 to 3.29 | 0.0563 | 0.0451 | 0.0006 | 0.0106 |
| 3.29 to 3.66 | 0.0486 | 0.0415 | 0.0007 | 0.0064 |
| 3.66 to 4.02 | 0.1158 | 0.1060 | 0.0014 | 0.0085 |
| 4.02 to 4.39 | 0.1514 | 0.1449 | 0.0015 | 0.0050 |
| 4.39 to 4.75 | 0.1660 | 0.1575 | 0.0026 | 0.0059 |
| 4.75 to 5.12 | 0.2424 | 0.2270 | 0.0069 | 0.0085 |
| 5.12 to 5.48 | 0.1569 | 0.1442 | 0.0076 | 0.0050 |
| 5.48 to 5.85 | 0.2052 | 0.1867 | 0.0138 | 0.0048 |
| 5.85 to 6.21 | 0.0874 | 0.0787 | 0.0069 | 0.0017 |
| 6.21 to 6.58 | 0.0718 | 0.0662 | 0.0040 | 0.0017 |
| 6.58 to 6.94 | 0.0565 | 0.0537 | 0.0010 | 0.0019 |
| 6.94 to 7.31 | 0.0705 | 0.0681 | 0.0003 | 0.0022 |
| 9.50 to 9.87 | 0.0714 | 0.0670 | 0.0044 | 0.0000 |
| 9.87 to 10.23 | 0.1038 | 0.0926 | 0.0111 | 0.0001 |
| 10.23 to 10.60 | 0.1605 | 0.1269 | 0.0334 | 0.0002 |
| 10.60 to 10.97 | 0.0929 | 0.0835 | 0.0093 | 0.0001 |

#### Heat capacity and entropy

With x = hν/kT, a mode adds k·x²eˣ/(eˣ − 1)² to the heat capacity, k[x/(eˣ − 1) − ln(1 − e⁻ˣ)] to the entropy, and hν/2 + kT ln(1 − e⁻ˣ) to the free energy. These are averaged over the mesh, and given per atom. The mean square frequency is 29.07 THz², which corresponds to a Debye temperature of (h/k)·√(5⟨ν²⟩/3) = 334 K.

| T (K) | Free energy (meV) | Energy (meV) | Entropy (k) | Cv (k) | Cv (J/(g K)) |
| --- | --- | --- | --- | --- | --- |
| 0 | 27.97 | 27.97 | 0.0000 | 0.0000 | 0.0000 |
| 30 | 27.53 | 28.75 | 0.4709 | 0.7217 | 0.0717 |
| 40 | 27.02 | 29.48 | 0.7142 | 0.9791 | 0.0973 |
| 50 | 26.30 | 30.43 | 0.9587 | 1.2177 | 0.1210 |
| 75 | 23.59 | 33.61 | 1.5502 | 1.7058 | 0.1695 |
| 100 | 19.66 | 37.67 | 2.0907 | 2.0469 | 0.2034 |
| 125 | 14.62 | 42.35 | 2.5743 | 2.2825 | 0.2269 |
| 150 | 8.60 | 47.46 | 3.0059 | 2.4473 | 0.2432 |
| 200 | −5.99 | 58.49 | 3.7408 | 2.6502 | 0.2634 |
| 250 | −23.45 | 70.17 | 4.3454 | 2.7621 | 0.2745 |
| 300 | −43.30 | 82.22 | 4.8553 | 2.8289 | 0.2812 |
| 350 | −65.19 | 94.51 | 5.2948 | 2.8715 | 0.2854 |
| 400 | −88.85 | 106.95 | 5.6803 | 2.9001 | 0.2882 |
| 450 | −114.07 | 119.49 | 6.0231 | 2.9202 | 0.2902 |
| 500 | −140.70 | 132.10 | 6.3316 | 2.9349 | 0.2917 |
| 600 | −197.64 | 157.49 | 6.8685 | 2.9543 | 0.2936 |
| 700 | −258.85 | 183.00 | 7.3249 | 2.9661 | 0.2948 |
| 800 | −323.71 | 208.60 | 7.7215 | 2.9739 | 0.2956 |
| 900 | −391.79 | 234.25 | 8.0721 | 2.9793 | 0.2961 |
| 1000 | −462.73 | 259.94 | 8.3862 | 2.9832 | 0.2965 |

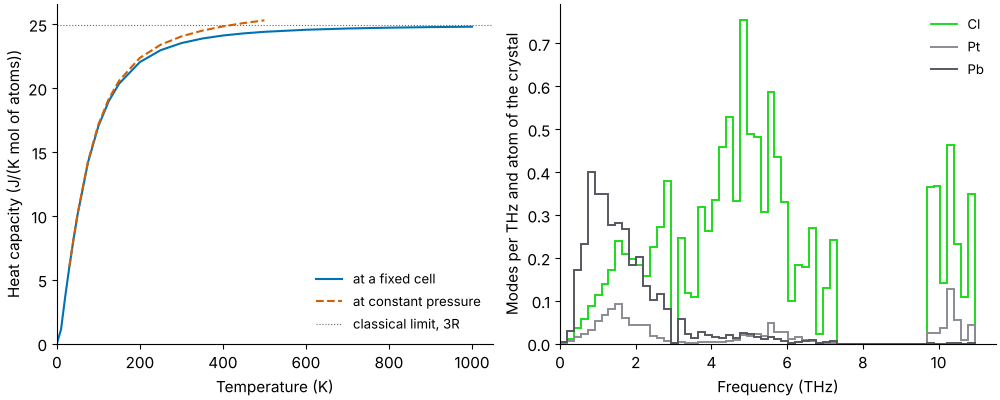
The lattice's heat capacity in S12 (left), and the density of the phonons from which it comes, divided among the elements by their shares of each mode's kinetic energy (right). The curve at constant pressure ends before the strain from warming passes 1.7% in the mean or 3% in one direction.

#### Stiffness

The cell was strained by ±0.6% in each of the six Voigt directions, with shears as engineering strains, and its atoms were relaxed each time. x, y and z are the Cartesian axes in which the conventional cell's unit vectors are a = (1.000, 0.000, 0.000), b = (0.000, 1.000, 0.000), c = (−0.158, 0.000, 0.987). Stresses are in GPa, and positive in tension.

| Strain | xx | yy | zz | yz | xz | xy | Energy (meV/atom) | Largest shift (Å) |
| --- | --- | --- | --- | --- | --- | --- | --- | --- |
| +xx | 0.201 | 0.114 | 0.101 | 0.000 | 0.036 | 0.000 | 0.100 | 0.029 |
| −xx | −0.199 | −0.125 | −0.104 | 0.000 | −0.038 | 0.000 | 0.096 | 0.033 |
| +yy | 0.115 | 0.151 | 0.081 | 0.000 | 0.000 | 0.000 | 0.076 | 0.031 |
| −yy | −0.127 | −0.167 | −0.088 | 0.000 | −0.002 | 0.000 | 0.081 | 0.029 |
| +zz | 0.103 | 0.080 | 0.228 | 0.000 | 0.027 | 0.000 | 0.114 | 0.024 |
| −zz | −0.107 | −0.089 | −0.245 | 0.000 | −0.029 | 0.000 | 0.119 | 0.023 |
| +yz | 0.005 | 0.001 | 0.000 | 0.057 | −0.001 | 0.007 | 0.029 | 0.019 |
| −yz | 0.005 | 0.001 | 0.000 | −0.057 | −0.001 | −0.007 | 0.029 | 0.019 |
| +xz | 0.035 | 0.001 | 0.027 | 0.000 | 0.055 | 0.000 | 0.028 | 0.010 |
| −xz | −0.037 | −0.001 | −0.029 | 0.000 | −0.054 | 0.000 | 0.028 | 0.010 |
| +xy | −0.001 | −0.002 | 0.000 | 0.007 | 0.000 | 0.064 | 0.033 | 0.010 |
| −xy | −0.001 | −0.002 | 0.000 | −0.007 | 0.000 | −0.064 | 0.033 | 0.010 |

Each column of the stiffness is the difference between two such stresses over 0.012. So C₁₁ = (0.201 − (−0.199))/0.012 = 33.4 GPa. Making the matrix symmetric and giving it the relaxed structure's symmetry changes no entry by more than 0.3 GPa.

| C (GPa) | xx | yy | zz | yz | xz | xy |
| --- | --- | --- | --- | --- | --- | --- |
| xx | 33.4 | 20.1 | 17.3 | 0.0 | 6.1 | 0.0 |
| yy | 20.1 | 26.6 | 14.1 | 0.0 | 0.2 | 0.0 |
| zz | 17.3 | 14.1 | 39.4 | 0.0 | 4.6 | 0.0 |
| yz | 0.0 | 0.0 | 0.0 | 9.5 | 0.0 | 1.2 |
| xz | 6.1 | 0.2 | 4.6 | 0.0 | 9.1 | 0.0 |
| xy | 0.0 | 0.0 | 0.0 | 1.2 | 0.0 | 10.7 |

Its least eigenvalue is 5.2 GPa, so it resists every strain. Its inverse is the compliance S, and one over the sum of S's upper left nine entries is the static bulk modulus under even pressure, 20.9 GPa.

#### Grüneisen parameters

The force constants were calculated again in each of the twelve strained cells. A mode with eigenvector e and angular frequency ω then has γᵢ = −⟨e|∂D/∂εᵢ|e⟩/(2ω²) = −∂ln ω/∂εᵢ, where D is the dynamical matrix, and its volume parameter is the mean of γ along x, y and z. The optical modes at Γ are these. Each tensor is given the relaxed structure's symmetry, since a supercell can have less. Modes within 0.005 THz share their mean. No separate long-range electric term is added to the phonons, so the splitting of longitudinal from transverse optical modes is missing at Γ and rough near it.

| Mode | THz | Mostly | γ xx | γ yy | γ zz | γ volume |
| --- | --- | --- | --- | --- | --- | --- |
| 4 | 0.53 | Pb 86% | 9.97 | −6.05 | 1.15 | 1.69 |
| 5 | 0.83 | Pb 74% | 2.95 | −0.45 | −0.11 | 0.80 |
| 6 | 0.86 | Pb 94% | 2.85 | −3.29 | −2.56 | −1.00 |
| 7 | 0.96 | Pb 48% | 1.88 | −1.36 | 2.07 | 0.86 |
| 8 | 1.06 | Pb 74% | 1.21 | −1.17 | 2.82 | 0.95 |
| 9 | 1.16 | Pb 76% | 0.31 | −1.05 | 2.80 | 0.69 |
| 10 | 1.20 | Pb 70% | 0.90 | 0.39 | 0.82 | 0.70 |
| 11 | 1.24 | Pb 81% | 2.25 | −1.56 | 1.53 | 0.74 |
| 12 | 1.28 | Pb 42% | 0.29 | 0.41 | 0.42 | 0.38 |
| 13 | 1.38 | Pb 58% | 2.02 | −2.35 | 2.72 | 0.80 |
| 14 | 1.49 | Pb 49% | 2.67 | −1.02 | 1.64 | 1.10 |
| 15 | 1.52 | Pb 40% | 2.15 | −0.16 | 0.24 | 0.74 |
| 16 | 1.64 | Pb 66% | 1.33 | −1.03 | 0.19 | 0.16 |
| 17 | 1.68 | Pb 52% | −1.15 | 1.72 | 1.22 | 0.60 |
| 18 | 1.73 | Pb 80% | 1.86 | 0.55 | 0.60 | 1.00 |
| 19 | 1.81 | Cl 72% | 2.93 | 2.74 | 3.11 | 2.93 |
| 20 | 1.87 | Pb 46% | 1.37 | −0.41 | 1.36 | 0.77 |
| 21 | 1.90 | Cl 37% | 2.82 | 1.94 | 1.00 | 1.92 |
| 22 | 1.96 | Cl 67% | 2.45 | 2.44 | 2.80 | 2.56 |
| 23 | 2.01 | Cl 46% | 1.63 | −0.73 | 1.13 | 0.68 |
| 24 | 2.10 | Pb 67% | 1.40 | 0.22 | 1.30 | 0.97 |
| 25 | 2.19 | Pb 65% | 1.61 | 0.92 | 1.54 | 1.36 |
| 26 | 2.28 | Pb 58% | 0.54 | 0.62 | 1.77 | 0.98 |
| 27 | 2.47 | Cl 82% | 2.08 | −0.30 | 0.76 | 0.85 |
| 28 | 2.51 | Cl 72% | 1.34 | 1.42 | 1.66 | 1.47 |
| 29 | 2.61 | Cl 74% | 1.72 | −1.72 | 0.73 | 0.24 |
| 30 | 2.69 | Cl 82% | 0.57 | 0.32 | 2.42 | 1.10 |
| 31 | 2.85 | Cl 79% | 1.87 | 1.13 | 2.15 | 1.71 |
| 32 | 2.91 | Cl 75% | 1.95 | 1.67 | 1.53 | 1.72 |
| 33 | 3.15 | Cl 79% | 1.53 | 1.24 | 1.37 | 1.38 |
| 34 | 3.20 | Cl 77% | 1.38 | 1.10 | 1.06 | 1.18 |
| 35 | 3.34 | Cl 90% | 1.54 | 1.66 | 2.09 | 1.76 |
| 36 | 3.63 | Cl 90% | 0.98 | 2.53 | 1.50 | 1.67 |
| 37 | 3.73 | Cl 95% | 1.14 | 0.63 | 2.78 | 1.51 |
| 38 | 3.97 | Cl 90% | 1.51 | 1.84 | 2.07 | 1.80 |
| 39 | 4.09 | Cl 94% | 1.56 | 1.97 | 1.54 | 1.69 |
| 40 | 4.17 | Cl 98% | 1.44 | 1.22 | −0.04 | 0.87 |
| 41 | 4.23 | Cl 90% | 1.20 | 1.15 | 1.22 | 1.19 |
| 42 | 4.30 | Cl 98% | 0.90 | 0.16 | 0.35 | 0.47 |
| 43 | 4.37 | Cl 97% | 0.75 | 1.75 | 1.21 | 1.24 |
| 44 | 4.39 | Cl 97% | 0.95 | 0.67 | 2.08 | 1.23 |
| 45 | 4.52 | Cl 96% | 0.16 | 1.06 | 1.27 | 0.83 |
| 46 | 4.60 | Cl 92% | 0.16 | 1.25 | 0.87 | 0.76 |
| 47 | 4.69 | Cl 90% | 0.29 | 0.40 | 0.59 | 0.43 |
| 48 | 4.71 | Cl 95% | 0.78 | 0.59 | 0.89 | 0.75 |
| 49 | 4.84 | Cl 99% | 1.10 | 0.33 | 0.32 | 0.58 |
| 50 | 4.85 | Cl 96% | 0.94 | 0.15 | 0.20 | 0.43 |
| 51 | 4.86 | Cl 94% | 0.24 | 0.55 | 0.34 | 0.38 |
| 52 | 4.94 | Cl 97% | 0.38 | 0.36 | 0.84 | 0.53 |
| 53 | 5.07 | Cl 95% | 0.73 | 0.39 | 0.82 | 0.65 |
| 54 | 5.10 | Cl 92% | 0.23 | −0.05 | 1.02 | 0.40 |
| 55 | 5.12 | Cl 89% | 0.61 | 0.53 | 0.61 | 0.59 |
| 56 | 5.16 | Cl 92% | 0.72 | 0.07 | 0.63 | 0.47 |
| 57 | 5.21 | Cl 97% | 0.60 | 0.25 | 0.80 | 0.55 |
| 58 | 5.42 | Cl 93% | 0.54 | 0.06 | 0.80 | 0.47 |
| 59 | 5.43 | Cl 91% | 0.23 | 0.48 | 0.61 | 0.44 |
| 60 | 5.53 | Cl 89% | 0.60 | 0.22 | 0.81 | 0.54 |
| 61 | 5.56 | Cl 89% | 0.43 | 0.92 | 0.82 | 0.72 |
| 62 | 5.65 | Cl 95% | 0.77 | 0.63 | 0.24 | 0.55 |
| 63 | 5.67 | Cl 89% | 0.62 | 0.08 | 0.42 | 0.37 |
| 64 | 5.72 | Cl 92% | 0.62 | 1.09 | 0.43 | 0.72 |
| 65 | 5.88 | Cl 94% | 0.65 | 0.55 | 0.49 | 0.56 |
| 66 | 5.98 | Cl 88% | 0.66 | 0.39 | 0.63 | 0.56 |
| 67 | 6.03 | Cl 92% | 0.72 | 0.46 | 0.68 | 0.62 |
| 68 | 6.30 | Cl 91% | 0.51 | 0.76 | 0.21 | 0.49 |
| 69 | 6.71 | Cl 94% | 0.42 | −0.01 | 0.56 | 0.32 |
| 70 | 6.73 | Cl 96% | 0.59 | 0.77 | 0.29 | 0.55 |
| 71 | 6.89 | Cl 97% | 0.74 | 0.45 | 0.56 | 0.59 |
| 72 | 7.31 | Cl 97% | 0.44 | 0.50 | 0.47 | 0.47 |
| 73 | 9.77 | Cl 90% | 0.16 | 0.00 | 0.23 | 0.13 |
| 74 | 9.81 | Cl 95% | 0.19 | 0.11 | 0.29 | 0.20 |
| 75 | 9.97 | Cl 87% | 0.39 | 0.37 | 0.38 | 0.38 |
| 76 | 9.99 | Cl 91% | 0.35 | 0.32 | 0.41 | 0.36 |
| 77 | 10.09 | Cl 78% | 0.66 | 0.54 | 0.22 | 0.47 |
| 78 | 10.17 | Cl 78% | 0.62 | 0.50 | 0.28 | 0.47 |
| 79 | 10.36 | Cl 77% | 0.40 | 0.41 | 0.68 | 0.50 |
| 80 | 10.38 | Cl 78% | 0.62 | 0.64 | 0.13 | 0.46 |
| 81 | 10.39 | Cl 78% | 0.41 | 0.47 | 0.68 | 0.52 |
| 82 | 10.46 | Cl 78% | 0.55 | 0.54 | 0.06 | 0.39 |
| 83 | 10.89 | Cl 99% | 0.66 | 0.77 | 0.36 | 0.60 |
| 84 | 10.89 | Cl 99% | 0.66 | 0.77 | 0.36 | 0.60 |

Over the whole mesh, with the branches numbered by frequency at each wave vector:

| Branch | Range (THz) | Mean γ | Its standard deviation | Heat capacity at 300 K (k) | Mostly |
| --- | --- | --- | --- | --- | --- |
| 1 | 0.08 to 0.63 | −0.15 | 1.13 | 0.993 | Pb 80% |
| 2 | 0.12 to 0.75 | 1.00 | 1.06 | 0.999 | Pb 69% |
| 3 | 0.27 to 0.82 | 1.14 | 0.77 | 0.999 | Pb 76% |
| 4 | 0.53 to 0.85 | 1.03 | 0.70 | 0.999 | Pb 78% |
| 5 | 0.72 to 0.92 | 0.70 | 0.58 | 0.999 | Pb 77% |
| 6 | 0.80 to 0.97 | 0.46 | 0.61 | 0.998 | Pb 74% |
| 7 | 0.90 to 1.05 | 1.21 | 0.52 | 0.998 | Pb 68% |
| 8 | 0.95 to 1.12 | 1.30 | 0.47 | 0.998 | Pb 68% |
| 9 | 1.05 to 1.27 | 0.84 | 0.56 | 0.997 | Pb 63% |
| 10 | 1.10 to 1.28 | 0.76 | 0.51 | 0.997 | Pb 64% |
| 11 | 1.15 to 1.33 | 0.77 | 0.51 | 0.997 | Pb 62% |
| 12 | 1.22 to 1.37 | 0.87 | 0.53 | 0.996 | Pb 55% |
| 13 | 1.30 to 1.48 | 0.78 | 0.54 | 0.996 | Pb 55% |
| 14 | 1.34 to 1.51 | 0.74 | 0.47 | 0.996 | Pb 46% |
| 15 | 1.45 to 1.57 | 0.94 | 0.39 | 0.995 | Pb 43% |
| 16 | 1.48 to 1.63 | 1.15 | 0.47 | 0.995 | Pb 47% |
| 17 | 1.57 to 1.69 | 1.24 | 0.44 | 0.994 | Pb 48% |
| 18 | 1.61 to 1.74 | 1.24 | 0.38 | 0.994 | Pb 52% |
| 19 | 1.69 to 1.84 | 1.39 | 0.28 | 0.993 | Pb 47% |
| 20 | 1.72 to 1.87 | 1.18 | 0.37 | 0.993 | Pb 49% |
| 21 | 1.83 to 2.01 | 0.97 | 0.31 | 0.992 | Pb 46% |
| 22 | 1.91 to 2.04 | 1.00 | 0.35 | 0.992 | Cl 47% |
| 23 | 1.99 to 2.14 | 1.27 | 0.37 | 0.991 | Cl 46% |
| 24 | 2.06 to 2.20 | 1.22 | 0.30 | 0.990 | Pb 50% |
| 25 | 2.18 to 2.29 | 1.47 | 0.27 | 0.989 | Cl 47% |
| 26 | 2.21 to 2.46 | 1.34 | 0.28 | 0.988 | Cl 48% |
| 27 | 2.42 to 2.56 | 1.05 | 0.19 | 0.987 | Cl 66% |
| 28 | 2.50 to 2.63 | 1.16 | 0.16 | 0.986 | Cl 68% |
| 29 | 2.62 to 2.75 | 0.82 | 0.29 | 0.985 | Cl 68% |
| 30 | 2.69 to 2.80 | 0.88 | 0.14 | 0.984 | Cl 68% |
| 31 | 2.79 to 2.88 | 1.41 | 0.28 | 0.983 | Cl 84% |
| 32 | 2.84 to 2.92 | 1.54 | 0.24 | 0.982 | Cl 84% |
| 33 | 3.17 to 3.29 | 0.99 | 0.20 | 0.978 | Cl 81% |
| 34 | 3.20 to 3.34 | 1.02 | 0.09 | 0.977 | Cl 79% |
| 35 | 3.34 to 3.69 | 1.78 | 0.15 | 0.974 | Cl 88% |
| 36 | 3.60 to 3.78 | 1.88 | 0.20 | 0.971 | Cl 92% |
| 37 | 3.74 to 4.00 | 1.60 | 0.19 | 0.969 | Cl 91% |
| 38 | 3.84 to 4.10 | 1.61 | 0.17 | 0.968 | Cl 92% |
| 39 | 3.93 to 4.16 | 1.47 | 0.22 | 0.965 | Cl 94% |
| 40 | 4.05 to 4.25 | 1.09 | 0.17 | 0.964 | Cl 95% |
| 41 | 4.18 to 4.35 | 1.01 | 0.16 | 0.962 | Cl 96% |
| 42 | 4.22 to 4.37 | 0.97 | 0.13 | 0.961 | Cl 97% |
| 43 | 4.34 to 4.45 | 1.09 | 0.13 | 0.960 | Cl 95% |
| 44 | 4.39 to 4.50 | 0.99 | 0.19 | 0.959 | Cl 95% |
| 45 | 4.48 to 4.58 | 0.77 | 0.09 | 0.957 | Cl 96% |
| 46 | 4.52 to 4.64 | 0.80 | 0.13 | 0.956 | Cl 95% |
| 47 | 4.63 to 4.78 | 0.48 | 0.10 | 0.954 | Cl 93% |
| 48 | 4.70 to 4.83 | 0.38 | 0.14 | 0.953 | Cl 94% |
| 49 | 4.79 to 4.87 | 0.32 | 0.16 | 0.952 | Cl 95% |
| 50 | 4.82 to 4.90 | 0.42 | 0.13 | 0.951 | Cl 94% |
| 51 | 4.85 to 4.96 | 0.54 | 0.11 | 0.950 | Cl 94% |
| 52 | 4.89 to 5.00 | 0.52 | 0.09 | 0.949 | Cl 94% |
| 53 | 4.97 to 5.09 | 0.66 | 0.10 | 0.948 | Cl 92% |
| 54 | 5.04 to 5.15 | 0.63 | 0.10 | 0.946 | Cl 93% |
| 55 | 5.10 to 5.24 | 0.60 | 0.10 | 0.945 | Cl 93% |
| 56 | 5.16 to 5.30 | 0.59 | 0.08 | 0.944 | Cl 92% |
| 57 | 5.22 to 5.40 | 0.60 | 0.06 | 0.942 | Cl 92% |
| 58 | 5.30 to 5.45 | 0.58 | 0.09 | 0.940 | Cl 91% |
| 59 | 5.42 to 5.60 | 0.57 | 0.06 | 0.938 | Cl 91% |
| 60 | 5.53 to 5.64 | 0.64 | 0.09 | 0.936 | Cl 90% |
| 61 | 5.56 to 5.69 | 0.65 | 0.09 | 0.935 | Cl 89% |
| 62 | 5.61 to 5.72 | 0.64 | 0.11 | 0.934 | Cl 91% |
| 63 | 5.66 to 5.78 | 0.63 | 0.07 | 0.933 | Cl 93% |
| 64 | 5.71 to 5.86 | 0.65 | 0.07 | 0.932 | Cl 92% |
| 65 | 5.83 to 6.05 | 0.51 | 0.09 | 0.928 | Cl 92% |
| 66 | 5.89 to 6.07 | 0.54 | 0.07 | 0.927 | Cl 89% |
| 67 | 6.02 to 6.42 | 0.44 | 0.08 | 0.921 | Cl 90% |
| 68 | 6.13 to 6.48 | 0.46 | 0.06 | 0.918 | Cl 92% |
| 69 | 6.53 to 6.70 | 0.46 | 0.08 | 0.912 | Cl 95% |
| 70 | 6.56 to 6.89 | 0.47 | 0.09 | 0.910 | Cl 95% |
| 71 | 6.93 to 7.19 | 0.40 | 0.06 | 0.900 | Cl 96% |
| 72 | 7.15 to 7.30 | 0.50 | 0.05 | 0.896 | Cl 97% |
| 73 | 9.77 to 9.81 | 0.16 | 0.01 | 0.818 | Cl 93% |
| 74 | 9.80 to 9.81 | 0.18 | 0.01 | 0.818 | Cl 94% |
| 75 | 9.93 to 10.00 | 0.37 | 0.01 | 0.813 | Cl 94% |
| 76 | 9.96 to 10.01 | 0.36 | 0.01 | 0.812 | Cl 94% |
| 77 | 10.10 to 10.27 | 0.41 | 0.04 | 0.805 | Cl 80% |
| 78 | 10.18 to 10.36 | 0.46 | 0.03 | 0.801 | Cl 79% |
| 79 | 10.36 to 10.41 | 0.46 | 0.03 | 0.799 | Cl 78% |
| 80 | 10.38 to 10.44 | 0.46 | 0.03 | 0.798 | Cl 78% |
| 81 | 10.39 to 10.64 | 0.46 | 0.03 | 0.794 | Cl 84% |
| 82 | 10.40 to 10.66 | 0.46 | 0.02 | 0.793 | Cl 84% |
| 83 | 10.86 to 10.96 | 0.61 | 0.02 | 0.781 | Cl 89% |
| 84 | 10.87 to 10.96 | 0.61 | 0.02 | 0.781 | Cl 89% |

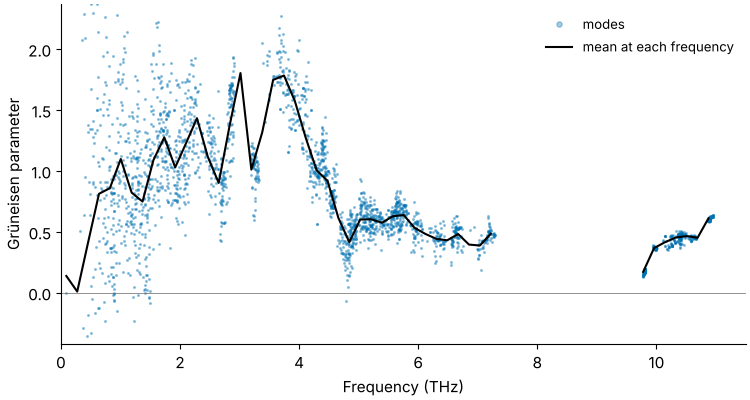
The volume Grüneisen parameters of 2,500 modes of S12 picked at random from the mesh, of which 34 lie outside the plot. A positive one softens as the crystal swells. Modes with a negative one hold 2.0% of the heat capacity at 300 K.

#### Expansion to first order

Warming at a fixed cell builds up a thermal pressure, positive in compression, whose slope with temperature is Σ c·γᵢ/V over the modes, where c is a mode's heat capacity. Letting the cell yield turns that into α = S·Σ c·γ/V. At 300 K, Cv = 2.8289 k per atom and V = 26.254 Å³ per atom, so Cv/V = 1.4877 MPa/K.

| Direction | γ, weighted by heat capacity | Thermal pressure's slope (MPa/K) | α (10⁻⁶/K) |
| --- | --- | --- | --- |
| xx | 1.116 | 1.660 | 53.40 |
| yy | 0.408 | 0.608 | −29.23 |
| zz | 0.971 | 1.445 | 21.97 |
| yz | 0.000 | 0.000 | 0.00 |
| xz | 0.369 | 0.548 | 13.96 |
| xy | 0.000 | 0.000 | 0.00 |

The first three add up to a volume coefficient of 46.1×10⁻⁶/K, and the shears are engineering strains. The tensor's principal values are −29.2, 20.5, 54.9×10⁻⁶/K. Zero-point motion alone swells the static cell by 0.49% in volume. The heat capacity at constant pressure adds T·V·α·C·α, which is 0.0629 k per atom at 300 K.

| T (K) | γ = αBV/Cv | α along a (10⁻⁶/K) | along b | along c | α volume | Volume over the static one (%) | Cp (J/(K mol of atoms)) |
| --- | --- | --- | --- | --- | --- | --- | --- |
| 30 | 0.489 | 34.98 | −31.93 | 4.43 | 8.88 | 0.498 | 6.017 |
| 40 | 0.589 | 40.10 | −34.56 | 7.64 | 14.49 | 0.510 | 8.169 |
| 50 | 0.637 | 43.28 | −35.25 | 10.20 | 19.51 | 0.527 | 10.168 |
| 75 | 0.673 | 47.65 | −34.53 | 14.49 | 28.86 | 0.588 | 14.269 |
| 100 | 0.673 | 49.86 | −33.28 | 16.86 | 34.67 | 0.668 | 17.153 |
| 125 | 0.668 | 51.12 | −32.22 | 18.21 | 38.37 | 0.760 | 19.161 |
| 150 | 0.663 | 51.89 | −31.39 | 19.03 | 40.82 | 0.859 | 20.580 |
| 200 | 0.656 | 52.74 | −30.28 | 19.91 | 43.70 | 1.071 | 22.365 |
| 250 | 0.651 | 53.16 | −29.63 | 20.33 | 45.24 | 1.294 | 23.393 |
| 300 | 0.648 | 53.40 | −29.23 | 20.57 | 46.14 | 1.522 | 24.044 |
| 350 | 0.647 | 53.54 | −28.97 | 20.71 | 46.70 | 1.755 | 24.493 |
| 400 | 0.646 | 53.64 | −28.79 | 20.81 | 47.08 | 1.989 | 24.825 |
| 450 | 0.645 | 53.71 | −28.67 | 20.87 | 47.35 | 2.225 | 25.086 |
| 500 | 0.644 | 53.76 | −28.57 | 20.92 | 47.54 | 2.462 | 25.301 |

Under 30 K the mesh is too coarse for the few modes that count. By 600 K the strain from warming has passed 1.7% in the mean or 3% in one direction, and a theory of first order gives no value.

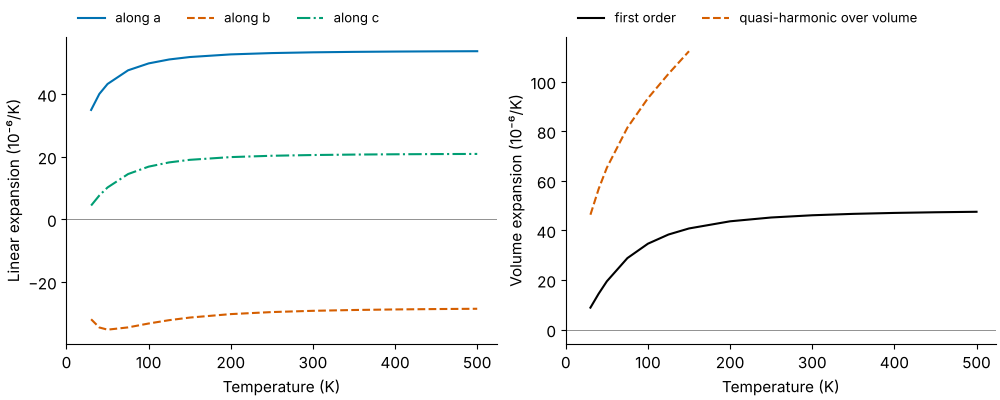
The coefficients of thermal expansion of S12, along the conventional cell's axes to first order (left) and of its volume (right). The first-order curves end before the strain from warming passes 1.7% in the mean or 3% in one direction. The quasi-harmonic curve ends where its least free energy leaves the volumes in the fit, or at 1,000 K.

#### The quasi-harmonic approximation over volume

At each of these volumes the cell's shape and the atoms were relaxed in the static potential, and the phonons were calculated again. Energies are in meV per atom, the static one being measured from the static minimum.

| Change (%) | Volume (Å³/atom) | Static energy | Static pressure (GPa) | Lowest mode (THz) | Mean (THz) | Phonons' free energy at 0 K | 300 K | 600 K | 900 K | In the fit |
| --- | --- | --- | --- | --- | --- | --- | --- | --- | --- | --- |
| −3.5 | 25.335 | 2.38 | 0.892 | 0.10 | 4.638 | 28.77 | −40.10 | −191.41 | −382.49 | yes |
| −2.0 | 25.729 | 0.72 | 0.463 | 0.10 | 4.582 | 28.42 | −41.37 | −193.87 | −386.16 | yes |
| −1.0 | 25.991 | 0.17 | 0.217 | 0.08 | 4.543 | 28.18 | −42.38 | −195.84 | −389.10 | yes |
| 0.0 | 26.254 | 0.00 | 0.000 | 0.08 | 4.508 | 27.97 | −43.30 | −197.65 | −391.80 | yes |
| 1.0 | 26.516 | 0.17 | −0.197 | 0.08 | 4.475 | 27.76 | −44.24 | −199.50 | −394.56 | yes |
| 2.0 | 26.779 | 0.63 | −0.365 | 0.06 | 4.443 | 27.56 | −45.23 | −201.43 | −397.45 | yes |
| 3.5 | 27.173 | 1.75 | −0.565 | 0.07 | 4.422 | 27.43 | −45.27 | −201.48 | −397.52 | no |
| 5.0 | 27.567 | 3.38 | −0.754 | 0.06 | 4.384 | 27.20 | −46.51 | −203.92 | −401.16 | no |
| 7.0 | 28.092 | 6.19 | −0.954 | 0.03 | 4.341 | 26.93 | −48.00 | −206.85 | −405.54 | no |
| 9.5 | 28.748 | 10.51 | −1.147 | 0.04i | 4.298 | 26.66 | −49.63 | −210.06 | −410.33 | no |

Modes that are imaginary or under 0.1 THz are left out of the sums, and take their entropy with them. So the fit uses the longest run of volumes round the static one in which a real lowest mode keeps a third of its frequency, the share that is left out changes by under 0.05%, the cell relaxed, and the results lie on smooth curves.

The static energy is fitted by a third-order Birch–Murnaghan curve, which gives the calculated pressures within 0.01 GPa, and the phonons' free energy by a parabola, which misses it at 300 K by at most 0.056 meV per atom. Their sum F is least at the equilibrium volume. There B = V·∂²F/∂V², α = (∂s/∂V)/B with s the entropy, and Cp = Cv + T·V·B·α².

| T (K) | Volume (Å³/atom) | B (GPa) | α volume (10⁻⁶/K) | The same to first order | Cp (J/(K mol of atoms)) |
| --- | --- | --- | --- | --- | --- |
| 0 | 26.4180 | 19.7 | 0.0 | 0.0 | 0.000 |
| 50 | 26.4660 | 19.0 | 65.3 | 19.5 | 10.269 |
| 75 | 26.5148 | 18.3 | 81.5 | 28.9 | 14.413 |
| 100 | 26.5729 | 17.6 | 93.3 | 34.7 | 17.347 |
| 125 | 26.6382 | 16.9 | 103.2 | 38.4 | 19.417 |
| 150 | 26.7104 | 16.2 | 112.3 | 40.8 | 20.913 |

By 200 K the least free energy has left the volumes in the fit, and no value is given.

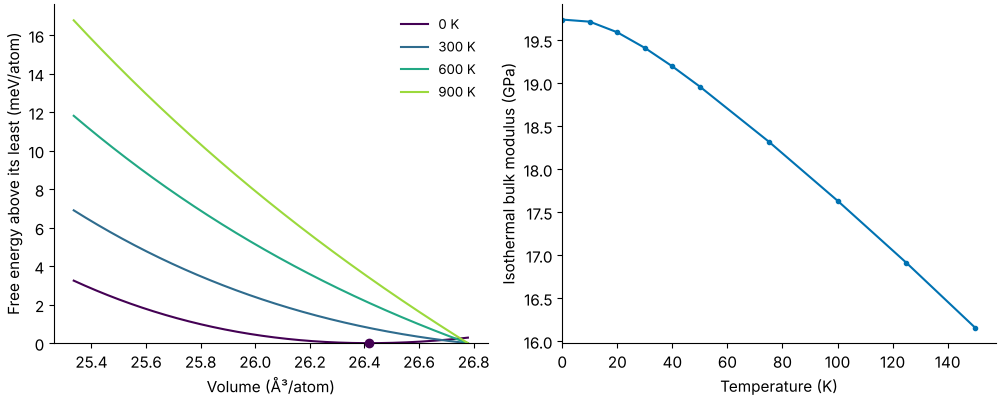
The fitted quasi-harmonic free energy of S12 against volume, each curve measured from its own lowest value, with a dot on each minimum that lies inside the range (left). The bulk modulus is the curvature at the minimum (right).

#### Error bars

The first-order calculation was repeated with a supercell of 112 atoms, a mesh of 8×6×4 and strains of ±1.0%. Its lowest mode is 0.61i THz. At 300 K the two runs give the following.

| Run | α along a (10⁻⁶/K) | along b | along c | α volume | γ = αBV/Cv | Static B (GPa) | Cp (J/(K mol of atoms)) | Entropy (J/(K mol of atoms)) |
| --- | --- | --- | --- | --- | --- | --- | --- | --- |
| Main | 53.40 | −29.23 | 20.57 | 46.14 | 0.65 | 20.91 | 24.04 | 40.37 |
| Repeated | −15.34 | 77.81 | 8.32 | 82.58 | 1.14 | 20.53 | 24.41 | 40.15 |

The route over volume ends at 150 K, so the two theories' difference there is carried to 300 K in proportion to the temperature.

| Value | Source | Arithmetic | Change |
| --- | --- | --- | --- |
| Volume expansion, first order (10⁻⁶/K) | supercell, mesh and strain | 82.58 − 46.14 | 36.44 |
| Volume expansion, first order (10⁻⁶/K) | the two theories | (112.30 − 40.82) × 300/150 | 142.96 |
| Grüneisen parameter, αBV/Cv | supercell, mesh and strain | 1.14 − 0.65 | 0.49 |
| Grüneisen parameter, αBV/Cv | the two theories | 142.96 × 0.0141, which is BV/Cv in 10⁶ K | 2.02 |
| Cp (J/(K mol of atoms)) | supercell, mesh and strain | 24.41 − 24.04 | 0.37 |
| Cp (J/(K mol of atoms)) | the expansion's bar | 2 × 147.53/104.59 × 0.52, which is Cp − Cv; 104.59 is the sum of the principal expansions without their signs | 1.47 |
| Vibrational entropy (J/(K mol of atoms)) | supercell, mesh and strain | 40.15 − 40.37 | −0.22 |
| Static bulk modulus (GPa) | supercell, mesh and strain | 20.53 − 20.91 | −0.38 |

A value's bar is the root of the sum of the squares of its changes, and at least one in the last place that is printed.

### The polymorph's values

| At 300 K | Value | Error bar | The bar covers |
| --- | --- | --- | --- |
| Volume expansion, first order (10⁻⁶/K) | 46.1 | ±147.5 | supercell, mesh and strain; the two theories |
| Grüneisen parameter, αBV/Cv | 0.65 | ±2.08 | supercell, mesh and strain; the two theories |
| Cp (J/(K mol of atoms)) | 24.04 | ±1.52 | supercell, mesh and strain; the expansion's bar |
| Vibrational entropy (J/(K mol of atoms)) | 40.37 | ±0.22 | supercell, mesh and strain |
| Static bulk modulus (GPa) | 20.9 | ±0.4 | supercell, mesh and strain |
| Cp (J/(g K)) | 0.287 | ±0.018 | supercell, mesh and strain; the expansion's bar |
| Debye temperature of the hot limit, from the mean square frequency (K) | 334 | not calculated | nothing |

The linear expansion of S12 at 300 K, to first order and in 10⁻⁶/K, is:

| Run | Along a | Along b | Along c | Least principal value | Middle | Greatest |
| --- | --- | --- | --- | --- | --- | --- |
| Main | 53.4 | −29.2 | 20.6 | −29.2 | 20.5 | 54.9 |
| Repeated with other settings | −15.3 | 77.8 | 8.3 | −36.7 | 41.5 | 77.8 |

As a test, six supercells were drawn from the harmonic phonons' own distribution of displacements, with zero-point motion. This is the rms force that the harmonic constants miss in them, as a share of the whole, at the first of 100, 300 and 600 K where it passes 40%. A large share need not shift an element's mean frequency much.

| T (K) | All atoms of S12 | Cl | Pt | Pb |
| --- | --- | --- | --- | --- |
| 300 | 33% | 33% | 18% | 50% |
| 600 | 58% | 58% | 27% | 75% |

No bar covers anharmonicity beyond the quasi-harmonic level or the functional's error. The two runs' linear values differ by over half of their range, so the anisotropy isn't resolved. Even at 100 K the two routes give 34.7 and 93.3 × 10⁻⁶/K for S12, so their difference may be partly numerical. In S12 58% of the rms force at 600 K isn't harmonic, so its values at that temperature and above are rough. For Pb in S12 50% of the rms force isn't harmonic at 300 K, so that element's motion is rough from there. No separate long-range electric term is added to the phonons, so the splitting of longitudinal from transverse optical modes is missing at Γ and rough near it. Values above room temperature assume that the phase survives.



## Thermal conductivity of the lattice of polymorph S12

The phonons here are calculated in the learned interatomic potential that was used for the structure search.

Phonons carry heat in two ways. Each mode travels as a particle until it is scattered, which gives κ = Σ c·v·v·τ/V from its heat capacity c, group velocity v and lifetime τ. Where branches lie closer together than their widths, heat also passes between them like a wave. That second part, the coherence, comes from the terms of the Green–Kubo formula that join two different branches at one wave vector, each weighted by a Lorentzian of their difference in frequency with the sum of their widths. It is negligible in simple crystals, but its share grows with temperature, and it can dominate in large or soft cells. Both need the modes' widths, and so the cubic part of the energy.

### Polymorph S12

The structure (28 atoms in the primitive cell) is at rest in the potential, and its harmonic constants come from a supercell of 224 atoms.

#### How anharmonic it is

Six supercells were drawn at each temperature from the harmonic phonons' own distribution of displacements, with zero-point motion and without modes under 0.3 THz. The measure is the rms of the force that the harmonic constants miss, over the rms of the whole force. Perturbation theory is taken here to be rough where that passes 0.4.

| T (K) | All atoms | Cl | Pt | Pb |
| --- | --- | --- | --- | --- |
| 100 | 0.195 | 0.196 | 0.132 | 0.346 |
| 300 | 0.332 | 0.335 | 0.180 | 0.502 |
| 600 | 0.582 | 0.576 | 0.266 | 0.748 |

#### Third-order force constants

Each atom of the primitive cell was moved by ±0.03 Å along each axis, together with each atom within 6.64 Å of it, in a supercell of 112 atoms. That took 47,664 supercells. From the force F on a third atom, Φ = −[F(+,+) − F(+,−) − F(−,+) + F(−,−)]/(4h²), where h is the step. The constants were kept for the 33,148 ordered sets of three atoms, the first in the primitive cell, that all lie within that range of one another. They should not depend on the order of the three, and averaging over the orders changed them by 0.96%. They should also sum to zero over any one atom, since moving the whole crystal costs nothing. The cut-off breaks that rule slightly, and restoring it changed them by 1.12%.

#### Widths

A mode decays into two others, or merges with one, at a rate given by the golden rule, and its width is that rate over 2π. The sum runs over a mesh of 224 wave vectors, of which 87 are distinct, with tetrahedra for the conservation of energy. Natural isotopes add a width that doesn't depend on temperature. Widths here are full widths in THz, and a lifetime is τ = 1/(2π × width). These are the optical modes at Γ. The rule fails for a mode that is wider than its frequency, and overstates the isotopes' width in a flat branch. No separate long-range electric term is added to the phonons, so the splitting of longitudinal from transverse optical modes is missing at Γ and rough near it.

| Mode | THz | Width at 100 K | 300 K | 600 K | From isotopes | Lifetime at 300 K (ps) |
| --- | --- | --- | --- | --- | --- | --- |
| 4 | 0.53 | 0.0904 | 0.2809 | overdamped | 0.0000 | 0.566 |
| 5 | 0.83 | 0.0762 | 0.2353 | 0.4722 | 0.0000 | 0.676 |
| 6 | 0.86 | 0.0819 | 0.2558 | 0.5139 | 0.0000 | 0.622 |
| 7 | 0.96 | 0.1233 | 0.3748 | 0.7508 | 0.0000 | 0.425 |
| 8 | 1.06 | 0.0381 | 0.1202 | 0.2416 | 0.0000 | 1.32 |
| 9 | 1.16 | 0.0554 | 0.1744 | 0.3508 | 0.0000 | 0.912 |
| 10 | 1.20 | 0.0410 | 0.1312 | 0.2643 | 0.0001 | 1.21 |
| 11 | 1.24 | 0.0474 | 0.1511 | 0.3041 | 0.0001 | 1.05 |
| 12 | 1.28 | 0.1315 | 0.4007 | 0.8027 | 0.0001 | 0.397 |
| 13 | 1.38 | 0.1086 | 0.3348 | 0.6716 | 0.0001 | 0.475 |
| 14 | 1.49 | 0.0996 | 0.3106 | 0.6239 | 0.0003 | 0.512 |
| 15 | 1.52 | 0.0546 | 0.1736 | 0.3495 | 0.0002 | 0.916 |
| 16 | 1.64 | 0.0630 | 0.1957 | 0.3928 | 0.0003 | 0.812 |
| 17 | 1.68 | 0.1053 | 0.3229 | 0.6474 | 0.0002 | 0.493 |
| 18 | 1.73 | 0.0793 | 0.2471 | 0.4964 | 0.0001 | 0.644 |
| 19 | 1.81 | 0.0920 | 0.2811 | 0.5635 | 0.0008 | 0.565 |
| 20 | 1.87 | 0.0701 | 0.2184 | 0.4388 | 0.0002 | 0.728 |
| 21 | 1.90 | 0.0796 | 0.2447 | 0.4909 | 0.0003 | 0.649 |
| 22 | 1.96 | 0.0805 | 0.2504 | 0.5029 | 0.0009 | 0.633 |
| 23 | 2.01 | 0.0650 | 0.1998 | 0.4006 | 0.0007 | 0.794 |
| 24 | 2.10 | 0.0862 | 0.2716 | 0.5461 | 0.0004 | 0.585 |
| 25 | 2.19 | 0.0675 | 0.2159 | 0.4350 | 0.0001 | 0.737 |
| 26 | 2.28 | 0.0773 | 0.2444 | 0.4916 | 0.0005 | 0.650 |
| 27 | 2.47 | 0.1454 | 0.4489 | 0.9008 | 0.0010 | 0.354 |
| 28 | 2.51 | 0.0996 | 0.3188 | 0.6424 | 0.0036 | 0.494 |
| 29 | 2.61 | 0.1348 | 0.4218 | 0.8475 | 0.0001 | 0.377 |
| 30 | 2.69 | 0.1403 | 0.4346 | 0.8724 | 0.0024 | 0.364 |
| 31 | 2.85 | 0.1160 | 0.3557 | 0.7132 | 0.0119 | 0.433 |
| 32 | 2.91 | 0.0901 | 0.2821 | 0.5670 | 0.0014 | 0.561 |
| 33 | 3.15 | 0.2103 | 0.6690 | 1.3468 | 0.0000 | 0.238 |
| 34 | 3.20 | 0.1369 | 0.4264 | 0.8566 | 0.0115 | 0.363 |
| 35 | 3.34 | 0.1423 | 0.4543 | 0.9152 | 0.0017 | 0.349 |
| 36 | 3.63 | 0.1570 | 0.4830 | 0.9688 | 0.0062 | 0.325 |
| 37 | 3.73 | 0.2113 | 0.6495 | 1.3028 | 0.0066 | 0.243 |
| 38 | 3.97 | 0.2104 | 0.6561 | 1.3180 | 0.0066 | 0.240 |
| 39 | 4.09 | 0.1644 | 0.5051 | 1.0131 | 0.0114 | 0.308 |
| 40 | 4.17 | 0.1087 | 0.3286 | 0.6581 | 0.0086 | 0.472 |
| 41 | 4.23 | 0.1949 | 0.5920 | 1.1862 | 0.0080 | 0.265 |
| 42 | 4.30 | 0.0939 | 0.2845 | 0.5700 | 0.0161 | 0.529 |
| 43 | 4.37 | 0.1482 | 0.4578 | 0.9189 | 0.0060 | 0.343 |
| 44 | 4.39 | 0.1384 | 0.4253 | 0.8531 | 0.0178 | 0.359 |
| 45 | 4.52 | 0.0986 | 0.2981 | 0.5971 | 0.0143 | 0.509 |
| 46 | 4.60 | 0.1036 | 0.3111 | 0.6228 | 0.0069 | 0.500 |
| 47 | 4.69 | 0.1572 | 0.4627 | 0.9242 | 0.0120 | 0.335 |
| 48 | 4.71 | 0.1961 | 0.5729 | 1.1433 | 0.0070 | 0.274 |
| 49 | 4.84 | 0.0706 | 0.2148 | 0.4307 | 0.0393 | 0.626 |
| 50 | 4.85 | 0.0936 | 0.2767 | 0.5531 | 0.0354 | 0.510 |
| 51 | 4.86 | 0.1080 | 0.3236 | 0.6477 | 0.0217 | 0.461 |
| 52 | 4.94 | 0.1041 | 0.3091 | 0.6182 | 0.0271 | 0.473 |
| 53 | 5.07 | 0.1290 | 0.3919 | 0.7857 | 0.0093 | 0.397 |
| 54 | 5.10 | 0.1198 | 0.3492 | 0.6969 | 0.0128 | 0.440 |
| 55 | 5.12 | 0.1186 | 0.3561 | 0.7128 | 0.0101 | 0.435 |
| 56 | 5.16 | 0.0634 | 0.1892 | 0.3785 | 0.0114 | 0.794 |
| 57 | 5.21 | 0.1327 | 0.3905 | 0.7800 | 0.0164 | 0.391 |
| 58 | 5.42 | 0.1555 | 0.4542 | 0.9066 | 0.0083 | 0.344 |
| 59 | 5.43 | 0.1233 | 0.3541 | 0.7055 | 0.0051 | 0.443 |
| 60 | 5.53 | 0.0851 | 0.2516 | 0.5029 | 0.0094 | 0.610 |
| 61 | 5.56 | 0.0998 | 0.2924 | 0.5840 | 0.0195 | 0.510 |
| 62 | 5.65 | 0.1738 | 0.5140 | 1.0270 | 0.0220 | 0.297 |
| 63 | 5.67 | 0.0937 | 0.2715 | 0.5415 | 0.0155 | 0.555 |
| 64 | 5.72 | 0.1464 | 0.4188 | 0.8340 | 0.0172 | 0.365 |
| 65 | 5.88 | 0.1386 | 0.3982 | 0.7933 | 0.0119 | 0.388 |
| 66 | 5.98 | 0.1208 | 0.3457 | 0.6884 | 0.0113 | 0.446 |
| 67 | 6.03 | 0.2461 | 0.7052 | 1.4044 | 0.0060 | 0.224 |
| 68 | 6.30 | 0.1611 | 0.4502 | 0.8939 | 0.0099 | 0.346 |
| 69 | 6.71 | 0.2052 | 0.5573 | 1.1030 | 0.0053 | 0.283 |
| 70 | 6.73 | 0.2542 | 0.6870 | 1.3590 | 0.0055 | 0.230 |
| 71 | 6.89 | 0.2063 | 0.5479 | 1.0816 | 0.0014 | 0.290 |
| 72 | 7.31 | 0.2435 | 0.6364 | 1.2542 | 0.0000 | 0.250 |
| 73 | 9.77 | 0.0194 | 0.0550 | 0.1095 | the rule fails | none |
| 74 | 9.81 | 0.0289 | 0.0810 | 0.1611 | the rule fails | none |
| 75 | 9.97 | 0.0202 | 0.0549 | 0.1088 | 0.5378 | 0.268 |
| 76 | 9.99 | 0.0229 | 0.0622 | 0.1231 | 0.4767 | 0.295 |
| 77 | 10.09 | 0.0198 | 0.0561 | 0.1118 | 0.0008 | 2.79 |
| 78 | 10.17 | 0.0164 | 0.0473 | 0.0943 | 0.0358 | 1.92 |
| 79 | 10.36 | 0.0233 | 0.0620 | 0.1222 | 0.2074 | 0.591 |
| 80 | 10.38 | 0.0198 | 0.0536 | 0.1061 | 0.4329 | 0.327 |
| 81 | 10.39 | 0.0293 | 0.0780 | 0.1538 | 0.4157 | 0.322 |
| 82 | 10.46 | 0.0186 | 0.0476 | 0.0934 | 0.0854 | 1.20 |
| 83 | 10.89 | 0.0174 | 0.0442 | 0.0865 | 0.7012 | 0.214 |
| 84 | 10.89 | 0.0243 | 0.0626 | 0.1228 | 0.6213 | 0.233 |

Over the whole mesh at 300 K, with the branches numbered by frequency and the means weighted by heat capacity:

| Branch | Mean THz | Heat capacity (kJ/(m³ K)) | Mean speed (km/s) | Mean width (THz) | Particle conductivity (mW/(m K)) |
| --- | --- | --- | --- | --- | --- |
| 1 | 0.45 | 18.7 | 0.649 | 0.1774 | 7.1 |
| 2 | 0.55 | 18.7 | 0.673 | 0.1131 | 8.9 |
| 3 | 0.68 | 18.7 | 0.536 | 0.1270 | 8.0 |
| 4 | 0.73 | 18.8 | 0.430 | 0.1362 | 2.2 |
| 5 | 0.84 | 18.8 | 0.359 | 0.1670 | 1.3 |
| 6 | 0.90 | 18.7 | 0.342 | 0.1730 | 0.9 |
| 7 | 0.99 | 18.7 | 0.292 | 0.1736 | 0.6 |
| 8 | 1.04 | 18.7 | 0.302 | 0.1644 | 0.8 |
| 9 | 1.12 | 18.7 | 0.347 | 0.1733 | 0.9 |
| 10 | 1.17 | 18.7 | 0.305 | 0.1859 | 0.7 |
| 11 | 1.24 | 18.7 | 0.314 | 0.2087 | 0.7 |
| 12 | 1.30 | 18.7 | 0.289 | 0.2241 | 0.5 |
| 13 | 1.38 | 18.7 | 0.277 | 0.2400 | 0.4 |
| 14 | 1.43 | 18.7 | 0.300 | 0.2471 | 0.5 |
| 15 | 1.50 | 18.7 | 0.263 | 0.2288 | 0.4 |
| 16 | 1.54 | 18.7 | 0.283 | 0.2411 | 0.5 |
| 17 | 1.63 | 18.7 | 0.267 | 0.2612 | 0.3 |
| 18 | 1.68 | 18.7 | 0.281 | 0.2387 | 0.4 |
| 19 | 1.76 | 18.7 | 0.303 | 0.2188 | 0.5 |
| 20 | 1.81 | 18.7 | 0.273 | 0.2155 | 0.4 |
| 21 | 1.92 | 18.6 | 0.282 | 0.2219 | 0.4 |
| 22 | 1.97 | 18.6 | 0.235 | 0.2371 | 0.3 |
| 23 | 2.07 | 18.6 | 0.289 | 0.2718 | 0.4 |
| 24 | 2.13 | 18.6 | 0.224 | 0.2700 | 0.2 |
| 25 | 2.24 | 18.6 | 0.258 | 0.2666 | 0.3 |
| 26 | 2.33 | 18.6 | 0.389 | 0.2616 | 0.7 |
| 27 | 2.50 | 18.5 | 0.236 | 0.3976 | 0.2 |
| 28 | 2.55 | 18.5 | 0.224 | 0.3846 | 0.2 |
| 29 | 2.67 | 18.5 | 0.207 | 0.3795 | 0.1 |
| 30 | 2.73 | 18.5 | 0.176 | 0.3888 | 0.1 |
| 31 | 2.84 | 18.5 | 0.142 | 0.3934 | 0.1 |
| 32 | 2.88 | 18.5 | 0.144 | 0.3941 | 0.1 |
| 33 | 3.23 | 18.4 | 0.163 | 0.5790 | 0.1 |
| 34 | 3.28 | 18.4 | 0.166 | 0.5938 | 0.1 |
| 35 | 3.55 | 18.3 | 0.736 | 0.5816 | 1.4 |
| 36 | 3.69 | 18.2 | 0.353 | 0.5976 | 0.3 |
| 37 | 3.83 | 18.2 | 0.335 | 0.6134 | 0.2 |
| 38 | 3.93 | 18.2 | 0.361 | 0.5802 | 0.3 |
| 39 | 4.08 | 18.1 | 0.414 | 0.5148 | 0.4 |
| 40 | 4.14 | 18.1 | 0.351 | 0.4855 | 0.3 |
| 41 | 4.26 | 18.1 | 0.250 | 0.3793 | 0.2 |
| 42 | 4.30 | 18.1 | 0.219 | 0.3428 | 0.2 |
| 43 | 4.40 | 18.0 | 0.174 | 0.4100 | 0.1 |
| 44 | 4.44 | 18.0 | 0.177 | 0.4134 | 0.1 |
| 45 | 4.53 | 18.0 | 0.181 | 0.3613 | 0.1 |
| 46 | 4.58 | 18.0 | 0.203 | 0.3494 | 0.1 |
| 47 | 4.71 | 17.9 | 0.288 | 0.4270 | 0.2 |
| 48 | 4.77 | 17.9 | 0.207 | 0.3689 | 0.1 |
| 49 | 4.83 | 17.9 | 0.130 | 0.3069 | 0.1 |
| 50 | 4.85 | 17.9 | 0.156 | 0.3570 | 0.1 |
| 51 | 4.90 | 17.8 | 0.203 | 0.3654 | 0.1 |
| 52 | 4.94 | 17.8 | 0.208 | 0.3791 | 0.1 |
| 53 | 5.04 | 17.8 | 0.220 | 0.4858 | 0.1 |
| 54 | 5.09 | 17.8 | 0.228 | 0.3912 | 0.2 |
| 55 | 5.18 | 17.7 | 0.225 | 0.3697 | 0.2 |
| 56 | 5.22 | 17.7 | 0.245 | 0.3806 | 0.2 |
| 57 | 5.31 | 17.7 | 0.281 | 0.4022 | 0.2 |
| 58 | 5.38 | 17.7 | 0.263 | 0.4095 | 0.2 |
| 59 | 5.52 | 17.6 | 0.262 | 0.3514 | 0.2 |
| 60 | 5.57 | 17.6 | 0.191 | 0.3109 | 0.1 |
| 61 | 5.62 | 17.6 | 0.174 | 0.3092 | 0.1 |
| 62 | 5.66 | 17.6 | 0.178 | 0.3546 | 0.1 |
| 63 | 5.72 | 17.5 | 0.187 | 0.4359 | 0.1 |
| 64 | 5.78 | 17.5 | 0.255 | 0.4380 | 0.2 |
| 65 | 5.92 | 17.4 | 0.320 | 0.4763 | 0.3 |
| 66 | 5.98 | 17.4 | 0.290 | 0.4409 | 0.3 |
| 67 | 6.23 | 17.3 | 0.610 | 0.4507 | 1.0 |
| 68 | 6.37 | 17.2 | 0.433 | 0.4726 | 0.5 |
| 69 | 6.61 | 17.1 | 0.324 | 0.6408 | 0.2 |
| 70 | 6.67 | 17.1 | 0.424 | 0.6198 | 0.4 |
| 71 | 7.07 | 16.9 | 0.424 | 0.6479 | 0.3 |
| 72 | 7.21 | 16.8 | 0.202 | 0.7308 | 0.1 |
| 73 | 9.79 | 15.4 | 0.055 | the rule fails | 0.0 |
| 74 | 9.81 | 15.4 | 0.023 | the rule fails | 0.0 |
| 75 | 9.96 | 15.3 | 0.103 | 0.4434 | 0.0 |
| 76 | 9.98 | 15.3 | 0.074 | 0.5038 | 0.0 |
| 77 | 10.19 | 15.1 | 0.282 | 0.1143 | 0.7 |
| 78 | 10.30 | 15.1 | 0.249 | 0.1170 | 0.8 |
| 79 | 10.38 | 15.0 | 0.084 | 0.3749 | 0.0 |
| 80 | 10.40 | 15.0 | 0.104 | 0.3691 | 0.0 |
| 81 | 10.51 | 14.9 | 0.330 | 0.1555 | 0.9 |
| 82 | 10.56 | 14.9 | 0.327 | 0.1405 | 0.9 |
| 83 | 10.90 | 14.7 | 0.122 | 0.5387 | 0.0 |
| 84 | 10.91 | 14.7 | 0.131 | 0.4751 | 0.0 |

The heat capacity comes to 1.49 MJ/(m³ K), and the last column to 0.0520 W/(m K). The mean mode moves at 0.27 km/s and has a width of 0.38 THz, against a mean spacing between branches of 10.96/84 = 0.13 THz. Weighted by the particle conductivity, the median speed is 0.73 km/s, the median lifetime 1.3 ps and the median mean free path 0.81 nm.

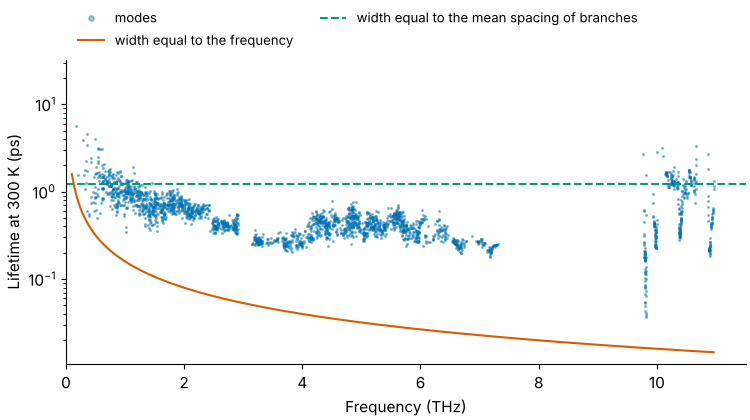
The lifetimes at 300 K of 2,500 modes of S12, picked at random from the mesh's distinct wave vectors. Modes below the dashed line overlap their neighbours, as do some above it where branches crowd. Below the solid line a mode would hardly oscillate, and none of those drawn lies there. The short lifetimes in flat branches from 9.8 THz up are probably artefacts of the rule for isotopes, which fails there.

#### The conductivity

Conductivities are in W/(m K). x, y and z are the Cartesian axes in which the conventional cell's unit vectors are a = (1.000, 0.000, 0.000), b = (0.000, 1.000, 0.000), c = (−0.158, 0.000, 0.987).

| T (K) | xx | yy | zz | yz | xz | xy | Mean as particles | Mean between branches | Mean in total | Width ÷ frequency, capped at 100%, mean by heat capacity |
| --- | --- | --- | --- | --- | --- | --- | --- | --- | --- | --- |
| 50 | 0.337 | 0.331 | 0.397 | 0.000 | 0.023 | 0.000 | 0.263 | 0.091 | 0.355 | 2.3% |
| 100 | 0.288 | 0.312 | 0.291 | 0.000 | 0.034 | 0.000 | 0.139 | 0.158 | 0.297 | 4.1% |
| 150 | 0.287 | 0.315 | 0.271 | 0.000 | 0.039 | 0.000 | 0.097 | 0.194 | 0.291 | 5.8% |
| 200 | 0.289 | 0.316 | 0.263 | 0.000 | 0.041 | 0.000 | 0.075 | 0.215 | 0.290 | 7.5% |
| 300 | 0.292 | 0.317 | 0.258 | 0.000 | 0.042 | 0.000 | 0.052 | 0.237 | 0.289 | 10.8% |
| 400 | 0.293 | 0.317 | 0.258 | 0.000 | 0.041 | 0.000 | 0.040 | 0.249 | 0.289 | 14.3% |
| 500 | 0.294 | 0.317 | 0.258 | 0.000 | 0.040 | 0.000 | 0.033 | 0.257 | 0.290 | 17.7% |
| 600 | 0.295 | 0.317 | 0.259 | 0.000 | 0.039 | 0.000 | 0.027 | 0.263 | 0.290 | 21.1% |
| 750 | 0.295 | 0.317 | 0.261 | 0.000 | 0.037 | 0.000 | 0.022 | 0.269 | 0.291 | 26.2% |
| 900 | 0.296 | 0.317 | 0.263 | 0.000 | 0.035 | 0.000 | 0.019 | 0.273 | 0.292 | 31.3% |

At 300 K the principal values are 0.230, 0.317 and 0.320, and the terms between branches give 82% of the mean. From 300 to 600 K the mean goes as T to the power 0.01, where particles with a classical heat capacity would give −1. The value at 50 K hangs on few modes, and is the least sure.

With the heat capacity C, the mean conductivity gives the diffusivity κ/C, which sets how fast a change of temperature spreads, and the effusivity √(κC), which sets how much heat a surface takes up.

| T (K) | κ (W/(m K)) | C (MJ/(m³ K)) | Diffusivity (mm²/s) | Effusivity (W √s/(m² K)) |
| --- | --- | --- | --- | --- |
| 100 | 0.297 | 1.08 | 0.276 | 570 |
| 300 | 0.289 | 1.49 | 0.194 | 660 |
| 600 | 0.290 | 1.55 | 0.187 | 670 |

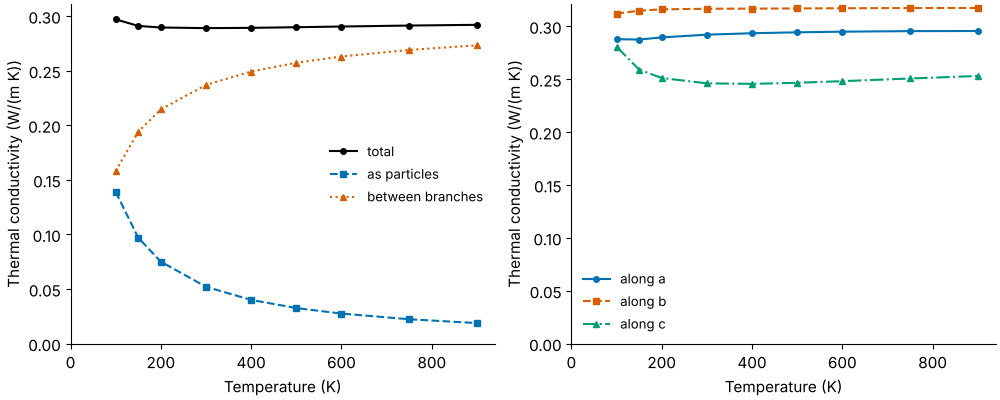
The lattice's thermal conductivity of S12, from the first run (on a mesh, with Lorentzian lines), as the mean over directions with its two parts (left), and in total along the conventional cell's axes (right).

#### Which phonons carry it

| Frequency (THz) | Particle conductivity at 300 K (mW/(m K)) |
| --- | --- |
| 0.00 to 0.55 | 19.6 |
| 0.55 to 1.10 | 10.4 |
| 1.10 to 1.65 | 4.5 |
| 1.65 to 2.19 | 2.7 |
| 2.19 to 2.74 | 1.5 |
| 2.74 to 3.29 | 0.3 |
| 3.29 to 3.84 | 1.8 |
| 3.84 to 4.39 | 1.5 |
| 4.39 to 4.94 | 1.1 |
| 4.94 to 5.48 | 1.2 |
| 5.48 to 6.03 | 1.3 |
| 6.03 to 6.58 | 1.6 |
| 6.58 to 7.13 | 0.8 |
| 7.13 to 7.68 | 0.1 |
| 7.68 to 8.23 | 0.0 |
| 8.23 to 8.77 | 0.0 |
| 8.77 to 9.32 | 0.0 |
| 9.32 to 9.87 | 0.0 |
| 9.87 to 10.42 | 1.6 |
| 10.42 to 10.97 | 1.9 |

| Mean free path up to (nm) | Share of the particle conductivity |
| --- | --- |
| 0.060 | 1.0% |
| 0.12 | 6.5% |
| 0.24 | 21.0% |
| 0.48 | 39.2% |
| 0.96 | 54.1% |
| 1.9 | 66.6% |
| 3.9 | 77.5% |
| 7.7 | 84.6% |
| 15 | 94.5% |

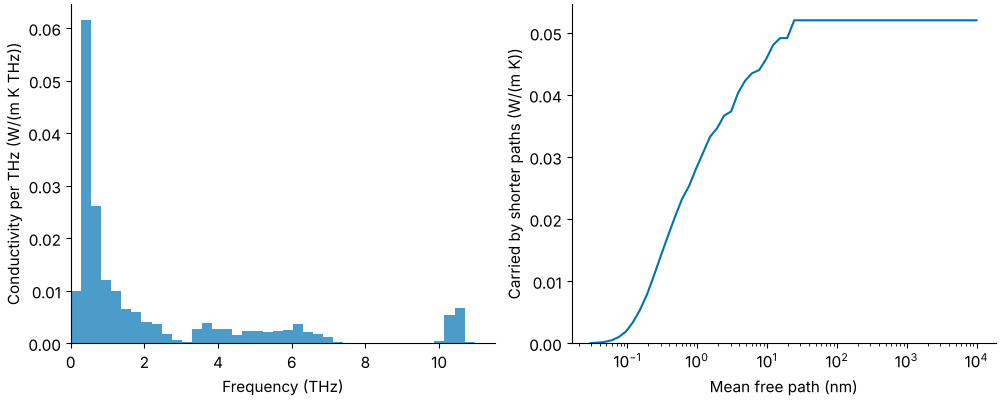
Which phonons of S12 carry the particle part of the conductivity at 300 K, by frequency (left) and accumulated over mean free path (right). Half of it comes from under 0.8 THz, and half from paths shorter than 0.81 nm.

Walls a distance L apart add a rate of about v/L to each mode. This is the mean conductivity with them, taking the terms between branches as unchanged, beside that of an isotopically pure crystal.

| T (K) | Large crystal | L = 10 nm | L = 30 nm | L = 100 nm | L = 1,000 nm | No isotopes |
| --- | --- | --- | --- | --- | --- | --- |
| 100 | 0.297 | 0.249 | 0.270 | 0.285 | 0.295 | 0.303 |
| 300 | 0.289 | 0.280 | 0.285 | 0.287 | 0.289 | 0.295 |
| 600 | 0.290 | 0.288 | 0.289 | 0.290 | 0.290 | 0.293 |

#### Convergence

At 300 K, as means over directions in W/(m K):

| Run | Wave vectors | Range of the constants (Å) | As particles | Between branches | Total |
| --- | --- | --- | --- | --- | --- |
| Main | 224 | 6.64 | 0.052 | 0.237 | 0.289 |
| Coarser mesh | 75 | 6.64 | 0.049 | 0.233 | 0.283 |
| Coarser mesh and shorter range | 75 | 5.44 | 0.054 | 0.230 | 0.284 |

The runs' differences give an error bar on the mean at 300 K. Where the finer mesh gives more, what a mesh misses is taken to go as its spacing.

| Source | Arithmetic | Change (W/(m K)) |
| --- | --- | --- |
| Mesh, carried on to an endless one | (0.289 − 0.283)/(∛(224/75) − 1) | 0.014 |
| Range of the constants | 0.284 − 0.283 | 0.001 |

The root of the sum of their squares is 0.014 W/(m K).

A finite mesh misses the longest sound waves, and relaxation times treat collisions that keep the crystal momentum as if they resisted the flow. Both tend to make the value too low, and leaving out four-phonon scattering and defects makes it too high.

### The polymorph's values

At 300 K the mean is 0.289 ± 0.014 W/(m K). That bar is the mean's alone, and covers the mesh and the range of the third-order constants, but those constants weren't tested against DFT for S12. It doesn't cover the harmonic supercell's size, four-phonon scattering, the shift of frequencies with temperature or defects, which may matter more.

At 300 K S12 conducts 0.292, 0.317 and 0.246 W/(m K) along its conventional axes a, b and c. Half of its particle part comes from mean free paths under 0.81 nm, and grains of 30 nm would bring the mean down to 0.285 W/(m K).

A screw axis or glide plane pairs bands on the zone's faces. Where the mesh has points there, their heat can be counted as coherence, so that share may be too high and the particle part too low. The total is hardly affected, but the figures for grains and free paths rest on the particle part. The formula for the coherence counts beating within one layer, chain or molecular unit as flow, even where no force joins that unit to the next. So it can overstate the conductivity across weak bonds, and with it the mean, which the bar doesn't cover. In S12 the modes' widths at 300 K average 11% of their frequencies, counting none as over 100%, and modes wider than their frequency hold 0.0% of the heat capacity. The theory takes the widths to be small, so the value is far rougher than its bar. In S12 58% of the rms force at 600 K isn't harmonic, so its values at that temperature and above are rough. For Pb in S12 50% of the rms force isn't harmonic at 300 K, so that element's motion is rough from there. No separate long-range electric term is added to the phonons, so the splitting of longitudinal from transverse optical modes is missing at Γ and rough near it. The values are for a perfect crystal, and assume that the phase survives at each temperature.

The terms between branches here have Lorentzian lines, which overstate the pairs of modes that lie far apart in frequency. A rough test took the modes as damped oscillators instead, with 16 wave vectors, a small supercell and the widths found before. At 300 K it lowers the mean conductivity of S12 by 9%, or 11% in the worst direction. So the values with Lorentzians are probably too high by about that much, which their bars don't cover.

These values are the first run's, whose Lorentzian lines overstate the terms between branches. Those of the later run, with no mesh and with damped oscillators, replace them.

Further known sources of error: the Lorentzian lines, which overstate the terms between branches.

## Inelastic neutron scattering of polymorph S12

The phonons here are calculated in the learned interatomic potential that was used for the structure search.

A neutron that creates a phonon loses that phonon's energy, so the scattering at each momentum transfer Q maps the spectrum. For one mode of angular frequency ω and eigenvector e, the strength is |Σ b·exp(−Q·U·Q/2)·(Q·e)/√m|²·(n + 1)·ħ/(2ω). Σ runs over the primitive cell's N atoms, b is the natural element's coherent scattering length in pymatgen's table, U the atom's mean square displacement, m its mass and n the mode's occupation. The dynamical matrix is taken at Q with the atoms' positions in its phases, so e already holds the phase factor through which the atoms interfere. S(Q, E) is the sum of the strengths in an energy bin, averaged over the directions of Q, and divided by N and by the bin's width. Modes under 0.1 THz are left out.

### Polymorph S12

The phonons are the learned potential's, from a supercell of 224 atoms. In each of 40 shells of Q, 0.25 1/Å thick, 100 vectors were drawn at random. The table gives S(Q, E) in thousandths of fm² per meV and atom, averaged over ranges of Q in 1/Å. Empty rows are skipped. Below the optical modes the scattering comes from few of the vectors, and is the least sure. Warming fills the low modes, but its thermal factor also weakens every one-phonon line, so the warm spectrum can lie under the cold one at high energies.

| Energy (meV) | 20 K, Q 0 to 2 | 20 K, Q 2 to 4 | 20 K, Q 4 to 6 | 20 K, Q 6 to 8 | 20 K, Q 8 to 10 | 300 K, Q 2 to 10 |
| --- | --- | --- | --- | --- | --- | --- |
| 0.0 to 1.2 | 4.6 | 86.2 | 115.3 | 482.9 | 393.8 | 1146.4 |
| 1.2 to 2.4 | 12.8 | 182.9 | 420.7 | 848.0 | 1099.6 | 1861.9 |
| 2.4 to 3.5 | 13.6 | 195.6 | 508.9 | 926.2 | 1320.2 | 1666.5 |
| 3.5 to 4.7 | 15.8 | 191.7 | 496.3 | 856.9 | 1293.4 | 1373.8 |
| 4.7 to 5.9 | 14.4 | 167.2 | 426.1 | 776.9 | 1102.6 | 1007.0 |
| 5.9 to 7.1 | 17.8 | 174.7 | 453.2 | 781.9 | 1141.3 | 886.9 |
| 7.1 to 8.3 | 15.6 | 128.9 | 331.7 | 576.5 | 827.4 | 555.4 |
| 8.3 to 9.4 | 12.1 | 105.5 | 260.7 | 469.5 | 648.1 | 405.0 |
| 9.4 to 10.6 | 9.7 | 77.9 | 190.3 | 349.4 | 503.8 | 273.0 |
| 10.6 to 11.8 | 11.6 | 105.5 | 269.7 | 466.6 | 670.3 | 340.5 |
| 11.8 to 13.0 | 4.8 | 42.3 | 100.4 | 180.0 | 272.1 | 134.4 |
| 13.0 to 14.1 | 8.6 | 65.5 | 165.9 | 288.2 | 389.9 | 177.6 |
| 14.1 to 15.3 | 5.2 | 41.6 | 105.1 | 174.7 | 249.1 | 119.5 |
| 15.3 to 16.5 | 10.1 | 72.8 | 182.2 | 321.9 | 482.3 | 205.5 |
| 16.5 to 17.7 | 10.9 | 83.4 | 204.4 | 337.1 | 496.3 | 200.6 |
| 17.7 to 18.9 | 16.4 | 105.8 | 270.4 | 465.6 | 662.7 | 251.4 |
| 18.9 to 20.0 | 16.2 | 99.6 | 242.5 | 432.9 | 581.9 | 216.3 |
| 20.0 to 21.2 | 16.7 | 108.2 | 267.9 | 470.5 | 682.5 | 238.2 |
| 21.2 to 22.4 | 12.8 | 77.5 | 200.6 | 328.1 | 508.2 | 171.0 |
| 22.4 to 23.6 | 13.7 | 87.6 | 221.3 | 382.2 | 558.6 | 188.6 |
| 23.6 to 24.8 | 10.7 | 64.9 | 160.8 | 274.6 | 413.4 | 137.0 |
| 24.8 to 25.9 | 3.1 | 19.9 | 51.9 | 89.8 | 114.0 | 42.4 |
| 25.9 to 27.1 | 4.8 | 26.2 | 61.6 | 121.7 | 171.6 | 55.9 |
| 27.1 to 28.3 | 6.0 | 29.5 | 73.0 | 140.0 | 203.7 | 63.7 |
| 28.3 to 29.5 | 2.8 | 12.5 | 34.6 | 57.3 | 81.1 | 26.7 |
| 29.5 to 30.7 | 4.1 | 18.3 | 50.5 | 92.9 | 139.0 | 41.7 |
| 40.1 to 41.3 | 4.3 | 35.7 | 87.6 | 169.6 | 240.4 | 64.8 |
| 41.3 to 42.4 | 3.2 | 20.8 | 55.1 | 92.7 | 137.0 | 38.1 |
| 42.4 to 43.6 | 6.7 | 33.4 | 96.0 | 171.8 | 259.5 | 68.1 |
| 43.6 to 44.8 | 2.0 | 9.0 | 24.1 | 44.8 | 60.1 | 16.8 |
| 44.8 to 46.0 | 4.4 | 20.2 | 52.5 | 91.1 | 125.3 | 35.6 |

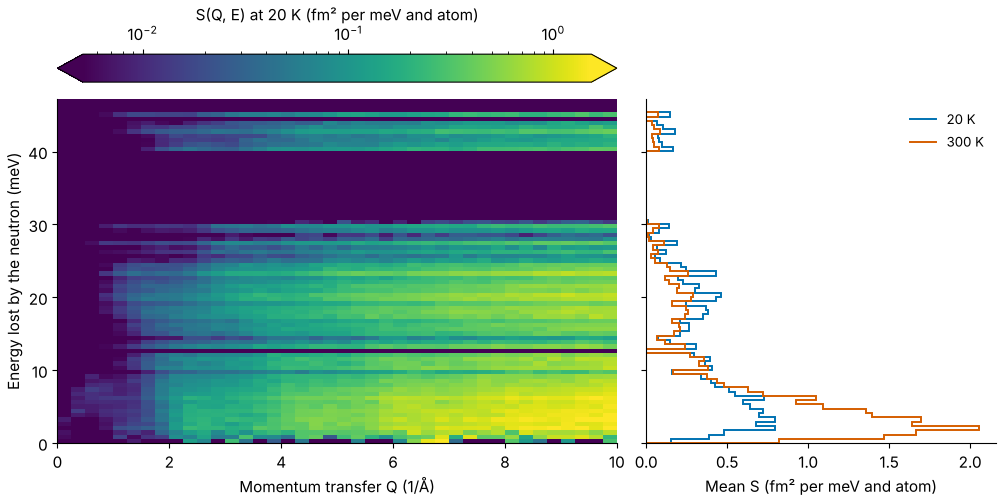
The coherent one-phonon scattering by a powder of S12 at 20 K (left, on a logarithmic scale), and its mean over Q from 2 to 10 1/Å at two temperatures (right). The speckle comes from sampling 100 vectors in each shell of Q.

These are the peaks of the mean spectrum at 20 K. A peak is a bin, 0.59 meV wide, that stands over three combined standard errors above the dip between it and any higher one. The search starts after the first bin that lies wholly above 0.1 THz, and at most the ten highest are listed.

| Energy (meV) | THz | S (fm² per meV and atom) | Standard error of S over ten batches of directions |
| --- | --- | --- | --- |
| 2.1 | 0.50 | 0.7957 | ±0.0297 |
| 3.2 | 0.78 | 0.7958 | ±0.0152 |
| 6.2 | 1.50 | 0.7267 | ±0.0116 |
| 10.3 | 2.49 | 0.4045 | ±0.0055 |
| 11.5 | 2.78 | 0.3961 | ±0.0078 |
| 13.3 | 3.21 | 0.3050 | ±0.0085 |
| 15.6 | 3.78 | 0.2668 | ±0.0056 |
| 18.0 | 4.35 | 0.3846 | ±0.0076 |
| 20.3 | 4.92 | 0.4637 | ±0.0049 |
| 23.3 | 5.63 | 0.4287 | ±0.0042 |

### Limits

As a test, six supercells were drawn from the harmonic phonons' own distribution of displacements, with zero-point motion. This is the rms force that the harmonic constants miss in them, as a share of the whole, at the first of 100, 300 and 600 K where it passes 40%. A large share need not shift an element's mean frequency much.

| T (K) | All atoms of S12 | Cl | Pt | Pb |
| --- | --- | --- | --- | --- |
| 300 | 33% | 33% | 18% | 50% |
| 600 | 58% | 58% | 27% | 75% |

The bars cover the sampling alone. Incoherent scattering, absorption, scattering by several phonons and the modes' widths are left out, as is which Q and E an instrument can reach. In S12 58% of the rms force at 600 K isn't harmonic, so its values at that temperature and above are rough. For Pb in S12 50% of the rms force isn't harmonic at 300 K, so that element's motion is rough from there. No separate long-range electric term is added to the phonons, so the splitting of longitudinal from transverse optical modes is missing at Γ and rough near it.

## Powder patterns and thermal motion of polymorph S12

DFT here is VASP in r²SCAN+rVV10.

The phonons here are calculated in the learned interatomic potential that was used for the structure search.

A powder pattern is how a laboratory would recognise the phase. The lines' places follow from the cell by Bragg's law, λ = 2d sin θ, and their strengths from the structure factor F = Σ f·exp(−2π² g·U·g)·exp(2πi g·r), summed over the atoms. Here g is the reciprocal vector of length 1/d, r an atom's place, U its tensor of mean square displacements, and f its scattering strength. For X-rays f starts at the atomic number and falls with sin θ/λ, and for neutrons it's a fixed length, which doesn't grow with the atomic number. Both come from standard tables for neutral, natural atoms. The wavelength is set to λ = 1.5406 Å (copper Kα₁) throughout.

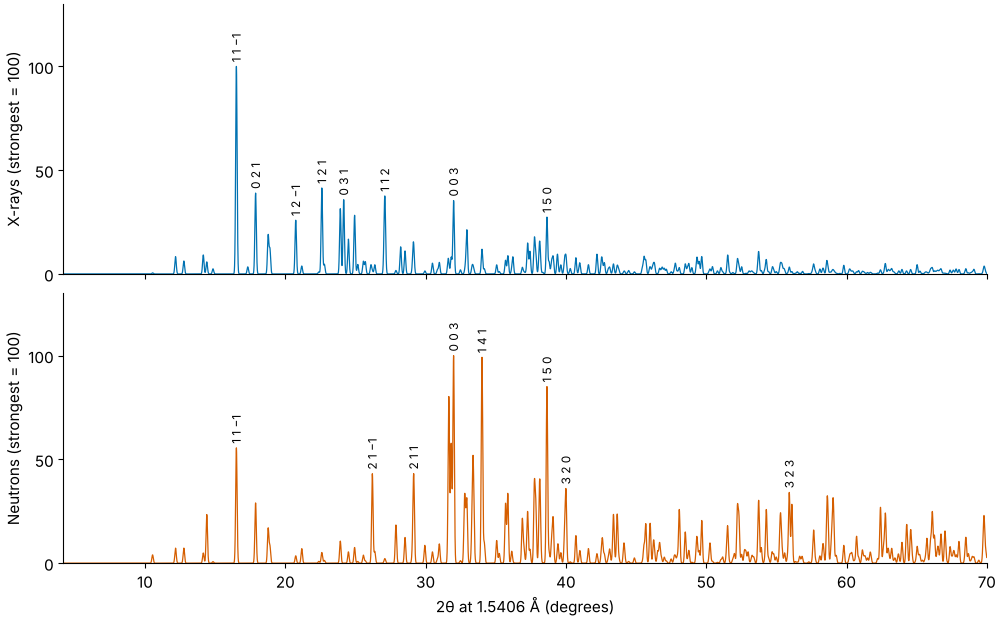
The calculated powder pattern of S12, for X-rays (top) and neutrons (bottom). Lines are given a full width of 0.12°, and some strong peaks are labelled, in the conventional cell of S12, by the reflection that adds the most at their top.

### Polymorph S12

DFT's static cell, in P2_1, has a = 7.230, b = 12.388 and c = 8.431 Å, with α = 90.0°, β = 99.0° and γ = 90.0°. The thermal strain comes from the learned potential's phonons in twelve strained cells. To first order it is the elastic compliance times Σ E·γ/V, where E is a mode's energy with its zero-point part, γ its Grüneisen tensor and V the volume. At 300 K that gives 1.64%, −0.81% and 0.65% along a, b and c. The cell then has a = 7.349, b = 12.287 and c = 8.485 Å, with α = 90.0°, β = 98.8° and γ = 90.0°, which is 1.5% larger in volume. The fractional coordinates are left as DFT's.

#### Thermal motion

An atom of mass m has U = Σ E·e·e*/(m·ω²), averaged over the mesh's wave vectors and summed over the branches, where E is a mode's energy with its zero-point part and e the atom's part of its eigenvector. These come from the learned potential's harmonic phonons, on a mesh of 10×10×6. A finite mesh misses a little of the longest waves' motion. At 300 K the distinct sites have the following, in Å², with B = 8π²U for the mean.

| Element and Wyckoff letter | x | y | z | Least U | Middle | Greatest | Mean U | B |
| --- | --- | --- | --- | --- | --- | --- | --- | --- |
| Cl a | 0.5990 | 0.6281 | 0.4095 | 0.0173 | 0.0250 | 0.0384 | 0.0269 | 2.12 |
| Cl a | 0.8621 | 0.8479 | 0.2873 | 0.0145 | 0.0213 | 0.0431 | 0.0263 | 2.08 |
| Cl a | 0.1887 | 0.7080 | 0.6344 | 0.0177 | 0.0250 | 0.0531 | 0.0319 | 2.52 |
| Cl a | 0.9794 | 0.9964 | 0.6004 | 0.0189 | 0.0204 | 0.0244 | 0.0212 | 1.67 |
| Cl a | 0.5193 | 0.2667 | 0.9708 | 0.0148 | 0.0211 | 0.0403 | 0.0254 | 2.00 |
| Cl a | 0.7104 | 0.7947 | 0.7346 | 0.0152 | 0.0223 | 0.0335 | 0.0237 | 1.87 |
| Cl a | 0.0885 | 0.8751 | 0.0000 | 0.0140 | 0.0246 | 0.0480 | 0.0289 | 2.28 |
| Cl a | 0.3192 | 0.5009 | 0.0186 | 0.0178 | 0.0259 | 0.0453 | 0.0297 | 2.34 |
| Cl a | 0.1227 | 0.1420 | 0.9608 | 0.0160 | 0.0221 | 0.0467 | 0.0283 | 2.23 |
| Cl a | 0.6120 | 0.3940 | 0.5973 | 0.0190 | 0.0232 | 0.0252 | 0.0225 | 1.77 |
| Pt a | 0.7830 | 0.8214 | 0.0116 | 0.0105 | 0.0143 | 0.0197 | 0.0148 | 1.17 |
| Pb a | 0.6592 | 0.4171 | 0.2652 | 0.0190 | 0.0275 | 0.0303 | 0.0256 | 2.02 |
| Pb a | 0.7751 | 0.1950 | 0.6896 | 0.0240 | 0.0333 | 0.0348 | 0.0307 | 2.42 |
| Pb a | 0.1140 | 0.0605 | 0.3241 | 0.0224 | 0.0265 | 0.0657 | 0.0382 | 3.02 |

| T (K) | Mean U of Cl | Mean U of Pt | Mean U of Pb |
| --- | --- | --- | --- |
| 0 | 0.0039 | 0.0012 | 0.0021 |
| 100 | 0.0097 | 0.0051 | 0.0107 |
| 200 | 0.0179 | 0.0099 | 0.0211 |
| 300 | 0.0265 | 0.0148 | 0.0315 |
| 400 | 0.0351 | 0.0197 | 0.0420 |
| 600 | 0.0524 | 0.0296 | 0.0629 |
| 900 | 0.0784 | 0.0443 | 0.0943 |

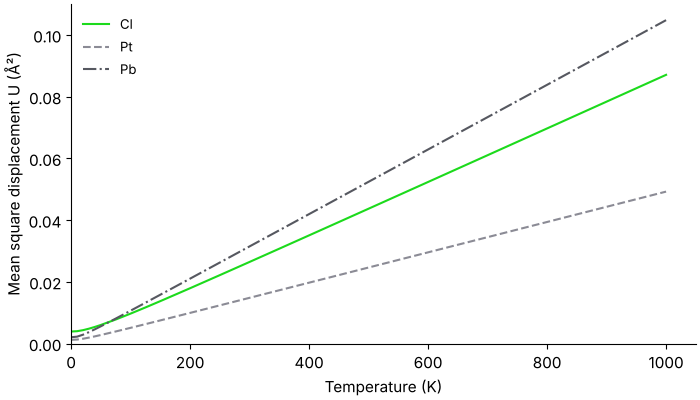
The harmonic mean square displacement along one direction in S12, averaged over directions and over each element's atoms. What remains at 0 K is zero-point motion.

#### The strongest X-ray line, worked through

For 1 1 −1, d = 5.3633 Å, so 2θ = 16.52° and sin θ/λ = 0.0932 per Å. Each element's sum is over its atoms in the calculated cell of 28, and holds their phases and thermal factors.

| Element | f (electrons) | Sum, real part | Imaginary part |
| --- | --- | --- | --- |
| Cl | 15.44 | 0.368 | 0.461 |
| Pt | 74.59 | 1.767 | 0.850 |
| Pb | 78.16 | 0.841 | 2.474 |

Adding f times each sum gives |F| = 333.0 electrons. The line's strength is |F|² times the number of equivalent reflections, 4, times the Lorentz and polarisation factor (1 + cos²2θ)/(sin²θ·cos θ) = 94.0. Neutrons have the same form without the factor 1 + cos²2θ.

#### Lines

From 2θ = 3.1° to 70°, 291 distinct reflections reach 1% of the strongest for X-rays or for neutrons. These are the 150 strongest. Reflections that overlap are listed apart.

| h k l | d (Å) | 2θ (°) | Equivalents | X-ray F (electrons) | X-ray strength (strongest = 100) | Neutron F (fm) | Neutron strength (strongest = 100) |
| --- | --- | --- | --- | --- | --- | --- | --- |
| 1 0 0 | 7.2612 | 12.18 | 2 | 99.9 | 8.4 | 17.3 | 7.2 |
| 0 1 1 | 6.9258 | 12.77 | 4 | 64.1 | 6.2 | 12.8 | 7.3 |
| 1 1 0 | 6.2512 | 14.16 | 4 | 86.1 | 9.2 | 11.7 | 4.9 |
| 0 2 0 | 6.1436 | 14.41 | 2 | 98.7 | 5.8 | 36.7 | 23.5 |
| 1 1 −1 | 5.3633 | 16.52 | 4 | 333.0 | 100.0 | 45.7 | 55.6 |
| 0 2 1 | 4.9557 | 17.88 | 4 | 225.6 | 39.0 | 35.7 | 29.1 |
| 1 1 1 | 4.7212 | 18.78 | 4 | 163.3 | 18.5 | 28.4 | 16.6 |
| 1 2 0 | 4.6901 | 18.91 | 4 | 130.7 | 11.7 | 19.7 | 8.0 |
| 1 2 −1 | 4.2782 | 20.75 | 4 | 214.2 | 25.9 | 14.4 | 3.5 |
| 0 0 2 | 4.1923 | 21.18 | 2 | 118.9 | 3.8 | 29.3 | 7.0 |
| 1 2 1 | 3.9303 | 22.60 | 4 | 296.4 | 41.4 | 18.9 | 5.1 |
| 1 0 −2 | 3.8995 | 22.79 | 2 | 141.2 | 4.6 | 13.6 | 1.3 |
| 1 1 −2 | 3.7168 | 23.92 | 4 | 274.2 | 31.5 | 28.7 | 10.6 |
| 0 3 1 | 3.6801 | 24.16 | 4 | 295.3 | 35.8 | 0.7 | 0.0 |
| 2 0 0 | 3.6306 | 24.50 | 2 | 290.1 | 16.8 | 29.7 | 5.4 |
| 1 3 0 | 3.5674 | 24.94 | 4 | 271.3 | 28.3 | 25.2 | 7.6 |
| 2 0 −1 | 3.5357 | 25.17 | 2 | 156.0 | 4.6 | 11.7 | 0.8 |
| 2 1 0 | 3.4818 | 25.56 | 4 | 128.9 | 6.1 | 18.4 | 3.9 |
| 0 2 2 | 3.4629 | 25.71 | 4 | 127.3 | 5.8 | 9.9 | 1.1 |
| 2 1 −1 | 3.3979 | 26.21 | 4 | 63.2 | 1.4 | 63.1 | 43.1 |
| 1 3 −1 | 3.3757 | 26.38 | 4 | 113.9 | 4.4 | 22.8 | 5.6 |
| 1 2 −2 | 3.2923 | 27.06 | 4 | 222.2 | 16.0 | 8.9 | 0.8 |
| 1 1 2 | 3.2864 | 27.11 | 4 | 283.5 | 25.9 | 12.6 | 1.6 |
| 1 3 1 | 3.1968 | 27.89 | 4 | 74.3 | 1.7 | 43.7 | 18.4 |
| 2 0 1 | 3.1593 | 28.22 | 2 | 297.5 | 13.1 | 2.8 | 0.0 |
| 2 2 0 | 3.1256 | 28.53 | 4 | 196.0 | 11.1 | 36.6 | 12.4 |
| 2 2 −1 | 3.0645 | 29.12 | 4 | 187.0 | 9.7 | 38.9 | 13.4 |
| 2 1 1 | 3.0598 | 29.16 | 4 | 161.5 | 7.2 | 61.1 | 33.1 |
| 1 2 2 | 2.9820 | 29.94 | 4 | 45.2 | 0.5 | 25.1 | 5.3 |
| 0 3 2 | 2.9297 | 30.49 | 4 | 144.0 | 5.2 | 25.8 | 5.4 |
| 0 4 1 | 2.8843 | 30.98 | 4 | 151.0 | 5.5 | 34.2 | 9.2 |
| 1 4 0 | 2.8291 | 31.60 | 4 | 154.2 | 5.5 | 14.3 | 1.6 |
| 1 3 −2 | 2.8242 | 31.66 | 4 | 116.5 | 3.1 | 102.3 | 79.3 |
| 2 2 1 | 2.8096 | 31.83 | 4 | 187.8 | 8.1 | 87.3 | 57.2 |
| 0 0 3 | 2.7949 | 32.00 | 2 | 559.3 | 35.3 | 164.0 | 100.0 |
| 1 4 −1 | 2.7306 | 32.77 | 4 | 38.0 | 0.3 | 59.8 | 25.4 |
| 0 1 3 | 2.7253 | 32.84 | 4 | 123.4 | 3.3 | 45.4 | 14.6 |
| 2 3 0 | 2.7168 | 32.94 | 4 | 313.8 | 20.9 | 64.6 | 29.4 |
| 1 1 −3 | 2.6874 | 33.31 | 4 | 124.2 | 3.2 | 49.3 | 16.8 |
| 2 2 −2 | 2.6816 | 33.39 | 4 | 113.5 | 2.7 | 78.6 | 42.4 |
| 2 3 −1 | 2.6764 | 33.45 | 4 | 69.6 | 1.0 | 35.3 | 8.5 |
| 1 4 1 | 2.6332 | 34.02 | 4 | 245.3 | 11.9 | 122.3 | 99.3 |
| 1 3 2 | 2.6209 | 34.18 | 4 | 112.3 | 2.5 | 38.4 | 9.7 |
| 2 0 2 | 2.5569 | 35.07 | 2 | 217.8 | 4.4 | 59.0 | 10.9 |
| 0 2 3 | 2.5440 | 35.25 | 4 | 78.9 | 1.1 | 27.4 | 4.7 |
| 1 2 −3 | 2.5131 | 35.70 | 4 | 192.2 | 6.6 | 68.6 | 28.6 |
| 2 1 2 | 2.5033 | 35.84 | 4 | 65.8 | 0.8 | 49.7 | 14.9 |
| 2 3 1 | 2.5016 | 35.87 | 4 | 214.8 | 8.1 | 57.2 | 19.7 |
| 1 0 3 | 2.4835 | 36.14 | 2 | 140.8 | 1.7 | 43.6 | 5.7 |
| 0 4 2 | 2.4778 | 36.22 | 4 | 213.2 | 7.8 | 8.1 | 0.4 |
| 1 1 3 | 2.4343 | 36.90 | 4 | 137.4 | 3.1 | 60.8 | 21.1 |
| 3 0 −1 | 2.4270 | 37.01 | 2 | 106.0 | 0.9 | 48.9 | 6.8 |
| 1 4 −2 | 2.4130 | 37.23 | 4 | 138.5 | 3.1 | 36.0 | 7.3 |
| 2 3 −2 | 2.4100 | 37.28 | 4 | 280.9 | 12.8 | 59.5 | 19.8 |
| 2 0 −3 | 2.4002 | 37.44 | 2 | 368.1 | 10.9 | 48.6 | 6.6 |
| 3 1 −1 | 2.3810 | 37.75 | 4 | 323.1 | 16.4 | 81.5 | 36.4 |
| 3 1 0 | 2.3748 | 37.85 | 4 | 243.6 | 9.3 | 69.4 | 26.3 |
| 2 2 2 | 2.3606 | 38.09 | 4 | 183.5 | 5.2 | 44.9 | 10.9 |
| 0 5 1 | 2.3582 | 38.13 | 4 | 232.3 | 8.3 | 63.0 | 21.4 |
| 2 1 −3 | 2.3556 | 38.17 | 4 | 186.0 | 5.3 | 54.4 | 15.9 |
| 1 5 0 | 2.3277 | 38.65 | 4 | 427.7 | 27.3 | 127.3 | 85.2 |
| 2 4 −1 | 2.3189 | 38.80 | 4 | 197.7 | 5.8 | 31.0 | 5.0 |
| 0 3 3 | 2.3086 | 38.98 | 4 | 201.6 | 6.0 | 45.7 | 10.8 |
| 1 2 3 | 2.3025 | 39.09 | 4 | 234.1 | 8.0 | 64.1 | 21.1 |
| 1 3 −3 | 2.2855 | 39.39 | 4 | 248.1 | 8.8 | 26.3 | 3.5 |
| 1 4 2 | 2.2825 | 39.45 | 4 | 90.7 | 1.2 | 37.2 | 7.0 |
| 1 5 −1 | 2.2720 | 39.64 | 4 | 176.1 | 4.4 | 31.7 | 5.1 |
| 3 2 −1 | 2.2572 | 39.91 | 4 | 224.7 | 7.0 | 51.4 | 13.1 |
| 3 2 0 | 2.2519 | 40.01 | 4 | 228.2 | 7.2 | 81.1 | 32.5 |
| 3 1 −2 | 2.2145 | 40.71 | 4 | 209.4 | 5.8 | 51.3 | 12.6 |
| 3 1 1 | 2.1996 | 41.00 | 4 | 174.6 | 4.0 | 34.6 | 5.7 |
| 2 3 2 | 2.1689 | 41.61 | 4 | 187.5 | 4.5 | 39.1 | 7.0 |
| 2 4 −2 | 2.1391 | 42.21 | 4 | 278.4 | 9.5 | 32.0 | 4.6 |
| 1 3 3 | 2.1236 | 42.54 | 4 | 235.2 | 6.7 | 34.6 | 5.3 |
| 0 5 2 | 2.1201 | 42.61 | 4 | 174.2 | 3.6 | 47.5 | 10.0 |
| 3 2 −2 | 2.1139 | 42.74 | 4 | 211.3 | 5.3 | 31.0 | 4.2 |
| 0 0 4 | 2.0962 | 43.12 | 2 | 226.9 | 3.0 | 55.0 | 6.5 |
| 3 3 0 | 2.0837 | 43.39 | 4 | 202.8 | 4.7 | 73.3 | 23.0 |
| 1 1 −4 | 2.0718 | 43.65 | 4 | 154.2 | 2.7 | 70.7 | 21.2 |
| 1 4 −3 | 2.0506 | 44.13 | 4 | 89.4 | 0.9 | 44.4 | 8.2 |
| 0 6 1 | 1.9894 | 45.56 | 4 | 186.1 | 3.6 | 38.3 | 5.8 |
| 0 2 4 | 1.9839 | 45.70 | 4 | 247.2 | 6.3 | 69.1 | 18.6 |
| 3 3 −2 | 1.9729 | 45.96 | 4 | 129.7 | 1.7 | 34.5 | 4.6 |
| 1 6 0 | 1.9710 | 46.01 | 4 | 135.6 | 1.9 | 64.3 | 16.0 |
| 3 1 −3 | 1.9616 | 46.24 | 4 | 148.9 | 2.2 | 49.7 | 9.5 |
| 2 0 −4 | 1.9497 | 46.54 | 2 | 46.9 | 0.1 | 55.3 | 5.8 |
| 3 1 2 | 1.9444 | 46.68 | 4 | 164.5 | 2.6 | 50.7 | 9.7 |
| 2 4 −3 | 1.8913 | 48.07 | 4 | 137.0 | 1.7 | 47.5 | 8.1 |
| 3 2 −3 | 1.8906 | 48.09 | 4 | 122.9 | 1.4 | 71.1 | 18.1 |
| 3 2 2 | 1.8752 | 48.51 | 4 | 232.0 | 4.8 | 65.2 | 15.0 |
| 0 3 4 | 1.8660 | 48.76 | 4 | 233.1 | 4.8 | 41.6 | 6.1 |
| 1 2 4 | 1.8466 | 49.31 | 4 | 180.0 | 2.8 | 45.5 | 7.1 |
| 2 3 3 | 1.8449 | 49.36 | 4 | 258.5 | 5.8 | 46.4 | 7.4 |
| 0 6 2 | 1.8401 | 49.50 | 4 | 262.2 | 5.9 | 41.5 | 5.9 |
| 1 5 −3 | 1.8336 | 49.68 | 4 | 313.5 | 8.3 | 73.1 | 18.1 |
| 4 1 −1 | 1.8134 | 50.27 | 4 | 79.2 | 0.5 | 48.0 | 7.6 |
| 2 6 −1 | 1.7721 | 51.53 | 4 | 292.1 | 6.7 | 71.9 | 16.5 |
| 1 3 4 | 1.7504 | 52.22 | 4 | 193.4 | 2.8 | 67.7 | 14.3 |
| 4 1 −2 | 1.7499 | 52.23 | 4 | 237.1 | 4.3 | 62.2 | 12.1 |
| 1 5 3 | 1.7468 | 52.33 | 4 | 218.4 | 3.6 | 81.8 | 20.8 |
| 1 4 −4 | 1.7347 | 52.73 | 4 | 17.0 | 0.0 | 43.2 | 5.7 |
| 0 4 4 | 1.7314 | 52.83 | 4 | 66.1 | 0.3 | 41.0 | 5.2 |
| 3 5 −1 | 1.7268 | 52.99 | 4 | 62.0 | 0.3 | 42.0 | 5.4 |
| 3 0 3 | 1.7046 | 53.73 | 2 | 222.6 | 1.8 | 67.1 | 6.7 |
| 3 1 −4 | 1.7042 | 53.74 | 4 | 229.5 | 3.7 | 83.6 | 20.8 |
| 4 2 −2 | 1.6989 | 53.92 | 4 | 153.5 | 1.7 | 50.1 | 7.4 |
| 2 1 4 | 1.6892 | 54.26 | 4 | 179.5 | 2.2 | 55.4 | 9.0 |
| 3 1 3 | 1.6884 | 54.29 | 4 | 250.3 | 4.3 | 61.3 | 11.0 |
| 2 6 −2 | 1.6879 | 54.31 | 4 | 87.1 | 0.5 | 50.0 | 7.3 |
| 0 0 5 | 1.6769 | 54.69 | 2 | 44.1 | 0.1 | 58.1 | 4.9 |
| 0 1 5 | 1.6615 | 55.24 | 4 | 139.3 | 1.3 | 50.3 | 7.2 |
| 3 5 −2 | 1.6600 | 55.29 | 4 | 44.9 | 0.1 | 39.8 | 4.5 |
| 4 3 0 | 1.6596 | 55.31 | 4 | 176.2 | 2.1 | 67.9 | 13.1 |
| 0 6 3 | 1.6519 | 55.59 | 4 | 133.7 | 1.2 | 41.6 | 4.9 |
| 1 6 −3 | 1.6434 | 55.90 | 4 | 120.2 | 0.9 | 57.1 | 9.1 |
| 2 2 4 | 1.6432 | 55.91 | 4 | 97.3 | 0.6 | 55.6 | 8.7 |
| 3 2 3 | 1.6425 | 55.94 | 4 | 150.2 | 1.5 | 78.8 | 17.4 |
| 1 4 4 | 1.6380 | 56.11 | 4 | 132.7 | 1.1 | 100.9 | 28.3 |
| 1 5 −4 | 1.5973 | 57.67 | 4 | 233.8 | 3.3 | 68.7 | 12.6 |
| 2 5 3 | 1.5816 | 58.29 | 4 | 138.8 | 1.1 | 45.8 | 5.5 |
| 4 4 −1 | 1.5743 | 58.59 | 4 | 282.6 | 4.7 | 57.1 | 8.5 |
| 3 3 3 | 1.5737 | 58.61 | 4 | 149.0 | 1.3 | 73.9 | 14.2 |
| 2 7 −1 | 1.5722 | 58.67 | 4 | 186.2 | 2.0 | 84.6 | 18.6 |
| 4 1 2 | 1.5668 | 58.90 | 4 | 45.9 | 0.1 | 43.1 | 4.8 |
| 3 6 −1 | 1.5651 | 58.97 | 4 | 137.9 | 1.1 | 60.7 | 9.5 |
| 1 3 −5 | 1.5638 | 59.02 | 4 | 46.0 | 0.1 | 53.4 | 7.3 |
| 4 4 0 | 1.5628 | 59.06 | 4 | 114.6 | 0.8 | 92.2 | 21.8 |
| 3 5 −3 | 1.5451 | 59.81 | 4 | 273.6 | 4.2 | 58.3 | 8.6 |
| 4 3 −3 | 1.5241 | 60.72 | 4 | 138.1 | 1.0 | 72.4 | 12.9 |
| 3 6 −2 | 1.5149 | 61.13 | 4 | 150.0 | 1.2 | 50.1 | 6.1 |
| 0 7 3 | 1.4865 | 62.42 | 4 | 183.7 | 1.7 | 102.9 | 25.0 |
| 1 4 −5 | 1.4820 | 62.63 | 4 | 68.3 | 0.2 | 55.3 | 7.2 |
| 3 1 −5 | 1.4790 | 62.78 | 4 | 263.7 | 3.5 | 94.2 | 20.8 |
| 1 3 5 | 1.4753 | 62.95 | 4 | 171.3 | 1.5 | 48.9 | 5.6 |
| 4 5 −1 | 1.4695 | 63.23 | 4 | 182.4 | 1.6 | 48.9 | 5.6 |
| 2 6 3 | 1.4546 | 63.95 | 4 | 212.4 | 2.2 | 66.3 | 10.0 |
| 4 4 −3 | 1.4481 | 64.27 | 4 | 145.7 | 1.0 | 56.0 | 7.1 |
| 2 7 2 | 1.4471 | 64.32 | 4 | 60.4 | 0.2 | 57.7 | 7.5 |
| 0 8 2 | 1.4422 | 64.57 | 4 | 147.3 | 1.0 | 77.0 | 13.3 |
| 2 4 −5 | 1.4330 | 65.03 | 4 | 308.1 | 4.4 | 52.7 | 6.2 |
| 3 6 2 | 1.4194 | 65.73 | 4 | 118.3 | 0.6 | 72.2 | 11.4 |
| 2 8 0 | 1.4145 | 65.99 | 4 | 203.9 | 1.9 | 67.8 | 10.0 |
| 2 6 −4 | 1.4121 | 66.12 | 4 | 233.1 | 2.4 | 104.4 | 23.7 |
| 4 5 1 | 1.4093 | 66.26 | 4 | 106.9 | 0.5 | 61.5 | 8.2 |
| 4 4 2 | 1.4048 | 66.51 | 4 | 162.2 | 1.2 | 46.0 | 4.6 |
| 5 0 1 | 1.3953 | 67.02 | 2 | 125.0 | 0.3 | 119.5 | 15.3 |
| 4 2 3 | 1.3887 | 67.38 | 4 | 175.7 | 1.3 | 55.9 | 6.6 |
| 1 2 −6 | 1.3772 | 68.02 | 4 | 164.4 | 1.1 | 57.3 | 6.9 |
| 2 1 −6 | 1.3685 | 68.51 | 4 | 212.4 | 1.9 | 73.9 | 11.3 |
| 4 3 3 | 1.3463 | 69.80 | 4 | 193.8 | 1.5 | 96.0 | 18.7 |

### Limits

As a test, six supercells were drawn from the harmonic phonons' own distribution of displacements, with zero-point motion. This is the rms force that the harmonic constants miss in them, as a share of the whole, at the first of 100, 300 and 600 K where it passes 40%. A large share need not shift an element's mean frequency much.

| T (K) | All atoms of S12 | Cl | Pt | Pb |
| --- | --- | --- | --- | --- |
| 300 | 33% | 33% | 18% | 50% |
| 600 | 58% | 58% | 27% | 75% |

Texture, absorption, anomalous scattering and diffuse scattering are left out. In S12 58% of the rms force at 600 K isn't harmonic, so its values at that temperature and above are rough. For Pb in S12 50% of the rms force isn't harmonic at 300 K, so that element's motion is rough from there. No separate long-range electric term is added to the phonons, so the splitting of longitudinal from transverse optical modes is missing at Γ and rough near it.

The expansion behind the warm cell proved to hang on the size of the strains used to find it, so that cell and its lines' angles are rough.

## Local structure and the atoms' vibrations of polymorph S12

The phonons here are calculated in the learned interatomic potential that was used for the structure search.

Total scattering and X-ray absorption fine structure see distances between atoms, blurred by vibration. Neighbours tend to move together, so the blur is less than their separate motions would give. For two atoms joined by the unit vector d, the mean square relative displacement is σ² = d·U₁·d + d·U₂·d − 2⟨(d·u₁)(d·u₂)⟩, where U is an atom's own mean square displacement and the last term is summed over all the phonons with their phases.

### Polymorph S12

The phonons are the learned potential's, from a supercell of 224 atoms and a mesh of 10×10×6 wave vectors. Distances are those of its static structure, with no thermal expansion.

#### Near contacts

Each row is a set of contacts that symmetry makes equal, in the first shell of its two elements. Two elements are listed if their shortest distance is within 1.25 times the larger of their nearest-neighbour distances. A shell ends at the widest gap in their distances that begins within 1.35 times the shortest. σ² is in Å². The last column is the share of the two atoms' separate motion at 300 K that their moving together removes.

| Pair | Length (Å) | In the primitive cell | σ² at 20 K | σ² at 100 K | σ² at 200 K | σ² at 300 K | σ² at 450 K | σ² at 600 K | Correlation |
| --- | --- | --- | --- | --- | --- | --- | --- | --- | --- |
| Pt–Cl | 2.300 | 2 | 0.0016 | 0.0016 | 0.0019 | 0.0024 | 0.0033 | 0.0042 | 92% |
| Pt–Cl | 2.310 | 2 | 0.0016 | 0.0017 | 0.0020 | 0.0025 | 0.0034 | 0.0044 | 91% |
| Pt–Cl | 2.310 | 2 | 0.0016 | 0.0017 | 0.0020 | 0.0025 | 0.0034 | 0.0044 | 93% |
| Pt–Cl | 2.313 | 2 | 0.0017 | 0.0017 | 0.0020 | 0.0026 | 0.0035 | 0.0045 | 91% |
| Pt–Cl | 2.322 | 2 | 0.0017 | 0.0018 | 0.0021 | 0.0027 | 0.0036 | 0.0047 | 91% |
| Pt–Cl | 2.327 | 2 | 0.0017 | 0.0018 | 0.0021 | 0.0027 | 0.0037 | 0.0047 | 92% |
| Pb–Cl | 2.732 | 2 | 0.0032 | 0.0045 | 0.0073 | 0.0104 | 0.0152 | 0.0201 | 77% |
| Pb–Cl | 2.753 | 2 | 0.0034 | 0.0048 | 0.0079 | 0.0113 | 0.0165 | 0.0218 | 79% |
| Pb–Cl | 2.756 | 2 | 0.0034 | 0.0049 | 0.0081 | 0.0116 | 0.0171 | 0.0226 | 77% |
| Pb–Cl | 2.815 | 2 | 0.0043 | 0.0080 | 0.0142 | 0.0207 | 0.0307 | 0.0408 | 61% |
| Pb–Cl | 2.835 | 2 | 0.0039 | 0.0060 | 0.0103 | 0.0149 | 0.0219 | 0.0290 | 64% |
| Pb–Cl | 2.843 | 2 | 0.0039 | 0.0062 | 0.0106 | 0.0153 | 0.0227 | 0.0300 | 66% |
| Pb–Cl | 2.868 | 2 | 0.0042 | 0.0068 | 0.0118 | 0.0171 | 0.0253 | 0.0336 | 64% |
| Pb–Cl | 2.873 | 2 | 0.0042 | 0.0074 | 0.0129 | 0.0189 | 0.0279 | 0.0371 | 60% |
| Pb–Cl | 2.875 | 2 | 0.0055 | 0.0131 | 0.0244 | 0.0361 | 0.0537 | 0.0715 | 51% |
| Pb–Cl | 2.902 | 2 | 0.0043 | 0.0075 | 0.0132 | 0.0192 | 0.0285 | 0.0378 | 59% |
| Pb–Cl | 2.928 | 2 | 0.0048 | 0.0089 | 0.0159 | 0.0233 | 0.0346 | 0.0460 | 53% |
| Pb–Cl | 3.019 | 2 | 0.0052 | 0.0103 | 0.0188 | 0.0276 | 0.0411 | 0.0546 | 49% |
| Pb–Cl | 3.038 | 2 | 0.0049 | 0.0093 | 0.0167 | 0.0245 | 0.0365 | 0.0484 | 49% |
| Pb–Cl | 3.105 | 2 | 0.0048 | 0.0091 | 0.0163 | 0.0239 | 0.0355 | 0.0472 | 49% |
| Pb–Cl | 3.133 | 2 | 0.0051 | 0.0094 | 0.0170 | 0.0249 | 0.0370 | 0.0492 | 46% |
| Pb–Cl | 3.139 | 2 | 0.0071 | 0.0186 | 0.0354 | 0.0525 | 0.0784 | 0.1044 | 16% |
| Pb–Cl | 3.140 | 2 | 0.0047 | 0.0106 | 0.0195 | 0.0288 | 0.0428 | 0.0569 | 39% |
| Pb–Cl | 3.181 | 2 | 0.0049 | 0.0089 | 0.0160 | 0.0235 | 0.0348 | 0.0463 | 55% |
| Pb–Cl | 3.206 | 2 | 0.0049 | 0.0092 | 0.0167 | 0.0245 | 0.0364 | 0.0483 | 48% |
| Pb–Cl | 3.216 | 2 | 0.0070 | 0.0185 | 0.0352 | 0.0523 | 0.0781 | 0.1040 | 34% |
| Pb–Cl | 3.263 | 2 | 0.0100 | 0.0325 | 0.0633 | 0.0943 | 0.1412 | 0.1880 | 0% |
| Pb–Cl | 3.367 | 2 | 0.0055 | 0.0144 | 0.0273 | 0.0404 | 0.0602 | 0.0801 | 25% |
| Pb–Cl | 3.407 | 2 | 0.0074 | 0.0194 | 0.0369 | 0.0547 | 0.0817 | 0.1088 | 15% |
| Pb–Cl | 3.585 | 2 | 0.0085 | 0.0245 | 0.0471 | 0.0701 | 0.1048 | 0.1396 | 15% |
| Pb–Cl | 3.610 | 2 | 0.0073 | 0.0201 | 0.0384 | 0.0571 | 0.0853 | 0.1135 | 12% |

Where a shell is narrow, a measurement sees its thermal σ² and the static variance of its lengths added together. By kind, and split at any gap of over 0.2 Å, these are:

| Pair | Contacts in the primitive cell | Mean length (Å) | Static variance (Å²) | Thermal σ² at 20 K (Å²) | At 300 K | Range of lengths (Å) | Range of σ² at 300 K |
| --- | --- | --- | --- | --- | --- | --- | --- |
| Pt–Cl | 12 | 2.314 | 0.0001 | 0.0017 | 0.0026 | 2.300 to 2.327 | 0.0024 to 0.0027 |
| Pb–Cl | 50 | 3.064 | 0.0607 | 0.0053 | 0.0319 | 2.732 to 3.610 | 0.0104 to 0.0943 |

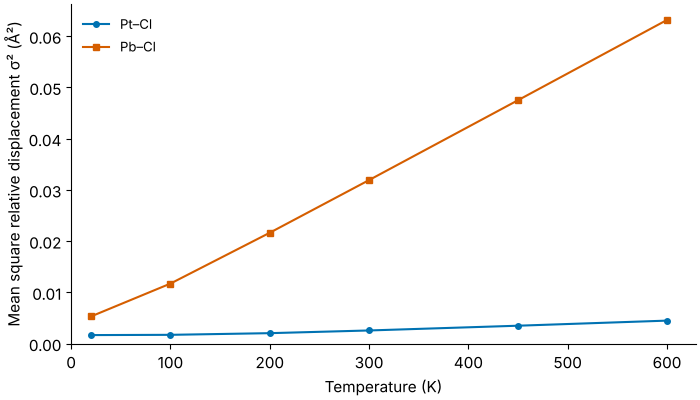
The mean σ² of each kind of near contact in S12. A stiff bond has a small value that rises slowly.

#### Pair distribution

Every pair within 13.5 Å adds a Gaussian of variance σ² at its distance. With ρᵢⱼ(r) the pairs of two elements per Å and per atom, each counted from both of its atoms, ρ the atoms per Å³ and w an element's weight, G(r) = Σ wᵢ·wⱼ·ρᵢⱼ(r)/(⟨w⟩²·r) − 4πr·ρ. Here ρ = 1/26.254. For X-rays w is taken as the atomic number, and for neutrons it is the natural element's scattering length in pymatgen's table. At 300 K, in 1/Å²:

| r (Å) | X-rays | neutrons |
| --- | --- | --- |
| 1.20 | −0.57 | −0.57 |
| 1.30 | −0.62 | −0.62 |
| 1.40 | −0.67 | −0.67 |
| 1.50 | −0.72 | −0.72 |
| 1.60 | −0.77 | −0.77 |
| 1.70 | −0.81 | −0.81 |
| 1.80 | −0.86 | −0.86 |
| 1.90 | −0.91 | −0.91 |
| 2.00 | −0.96 | −0.96 |
| 2.10 | −1.00 | −1.00 |
| 2.20 | −0.78 | −0.79 |
| 2.30 | 1.89 | 1.73 |
| 2.40 | −0.41 | −0.45 |
| 2.50 | −1.08 | −1.09 |
| 2.60 | −0.71 | −0.77 |
| 2.70 | 0.08 | −0.07 |
| 2.80 | 0.63 | 0.42 |
| 2.90 | 0.58 | 0.42 |
| 3.00 | 0.34 | 0.40 |
| 3.10 | 0.24 | 0.90 |
| 3.20 | 0.20 | 1.75 |
| 3.30 | −0.02 | 1.99 |
| 3.40 | −0.41 | 1.35 |
| 3.50 | −0.70 | 0.70 |
| 3.60 | −0.72 | 0.40 |
| 3.70 | −0.46 | 0.24 |
| 3.80 | −0.10 | 0.04 |
| 3.90 | −0.01 | −0.28 |
| 4.00 | −0.28 | −0.66 |
| 4.10 | −0.70 | −0.98 |
| 4.20 | −0.81 | −1.13 |
| 4.30 | −0.43 | −1.08 |
| 4.40 | 0.15 | −0.89 |
| 4.50 | 0.47 | −0.63 |
| 4.60 | 0.42 | −0.12 |
| 4.70 | 0.03 | −0.34 |
| 4.80 | −0.31 | −0.66 |
| 4.90 | −0.39 | −0.66 |
| 5.00 | −0.25 | −0.55 |
| 5.10 | −0.02 | −0.39 |
| 5.20 | 0.26 | −0.18 |
| 5.30 | 0.68 | 0.20 |
| 5.40 | 1.15 | 0.66 |
| 5.50 | 1.40 | 0.98 |
| 5.60 | 1.29 | 1.02 |
| 5.70 | 0.90 | 0.85 |
| 5.80 | 0.39 | 0.57 |
| 5.90 | −0.09 | 0.29 |
| 6.00 | −0.41 | 0.11 |
| 6.10 | −0.56 | 0.05 |
| 6.20 | −0.64 | 0.06 |
| 6.30 | −0.74 | 0.05 |
| 6.40 | −0.86 | 0.03 |
| 6.50 | −0.91 | 0.02 |
| 6.60 | −0.83 | −0.01 |
| 6.70 | −0.62 | −0.08 |
| 6.80 | −0.33 | −0.13 |
| 6.90 | −0.02 | −0.10 |
| 7.00 | 0.30 | 0.02 |
| 7.10 | 0.71 | 0.15 |
| 7.20 | 1.06 | 0.18 |
| 7.30 | 1.04 | 0.03 |
| 7.40 | 0.71 | −0.20 |
| 7.50 | 0.32 | −0.36 |
| 7.60 | 0.12 | −0.36 |
| 7.70 | 0.16 | −0.27 |
| 7.80 | 0.33 | −0.19 |
| 7.90 | 0.43 | −0.15 |
| 8.00 | 0.42 | −0.09 |

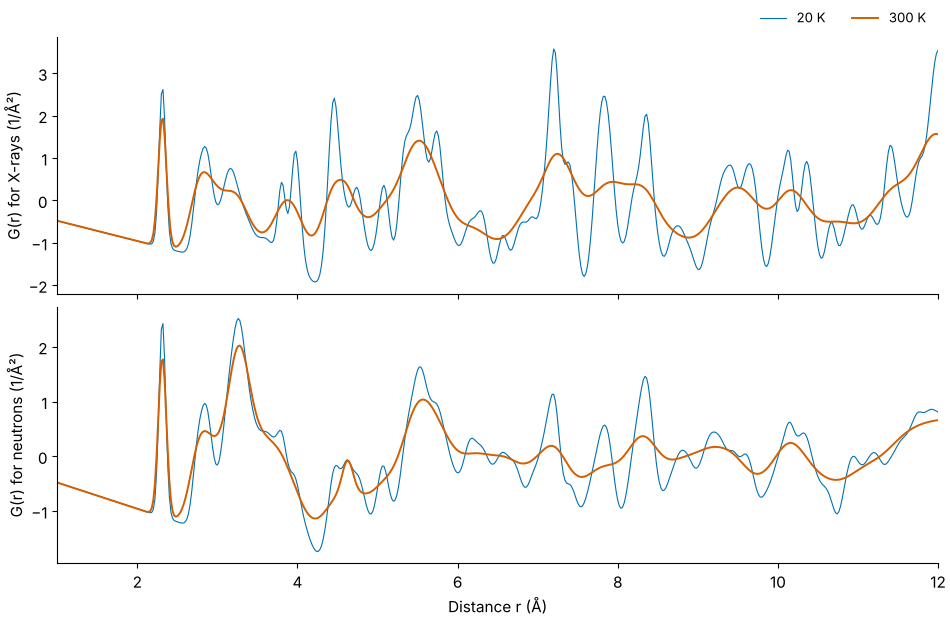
The reduced pair distribution function of S12 at 20 and 300 K, weighted for X-rays and for neutrons. The peaks' widths come from harmonic vibration alone, with no instrument's blur.

#### Kinetic energies and isotopes

An atom's kinetic energy K is half of its share of every mode's energy, and its mean force constant is its mass times its mean square angular frequency. K exceeds the classical 3kT/2 by an amount that, when hot, goes as the force constant over the mass, so among one element's sites the stiffest draws the heavy isotopes most. Modes too soft to count elsewhere are given their classical energy here. For a nominal isotope one unit heavier than the element's mean mass m, whether or not it has one, ln β = (K/kT − 3/2)/(m + 1), to first order in the mass. For the first site below at 300 K that is (40.432/25.852 − 1.5)/(35.45 + 1) = 1.76×10⁻³. Between two phases at equilibrium the difference of their 1000 ln β is the vibrational part of the fractionation, per thousand. In the heaviest elements the nucleus's size matters more.

| Element | Atoms | Nearest neighbour (Å) | K at 20 K (meV) | K at 300 K | K at 600 K | Force constant (N/m) | 1000 ln β at 300 K | At 600 K |
| --- | --- | --- | --- | --- | --- | --- | --- | --- |
| Cl | 2 | 2.815 | 13.140 | 40.432 | 78.391 | 47 | 1.76 | 0.44 |
| Cl | 2 | 2.313 | 18.326 | 42.352 | 79.389 | 104 | 3.79 | 0.97 |
| Cl | 2 | 2.753 | 13.238 | 40.524 | 78.438 | 50 | 1.85 | 0.47 |
| Cl | 2 | 2.732 | 14.835 | 40.807 | 78.581 | 58 | 2.15 | 0.54 |
| Cl | 2 | 2.300 | 18.610 | 42.489 | 79.462 | 108 | 3.94 | 1.01 |
| Cl | 2 | 2.322 | 18.254 | 42.245 | 79.330 | 101 | 3.68 | 0.94 |
| Cl | 2 | 2.310 | 18.153 | 42.350 | 79.389 | 104 | 3.79 | 0.97 |
| Cl | 2 | 2.327 | 17.234 | 41.987 | 79.198 | 93 | 3.41 | 0.87 |
| Cl | 2 | 2.310 | 18.437 | 42.374 | 79.399 | 104 | 3.82 | 0.98 |
| Cl | 2 | 2.756 | 15.189 | 40.910 | 78.633 | 61 | 2.26 | 0.57 |
| Pt | 2 | 2.300 | 15.037 | 41.740 | 79.078 | 475 | 0.58 | 0.15 |
| Pb | 2 | 2.835 | 5.849 | 39.127 | 77.731 | 58 | 0.06 | 0.02 |
| Pb | 2 | 2.753 | 5.827 | 39.149 | 77.742 | 61 | 0.07 | 0.02 |
| Pb | 2 | 2.732 | 5.594 | 39.120 | 77.728 | 57 | 0.06 | 0.02 |

### Limits

As a test, six supercells were drawn from the harmonic phonons' own distribution of displacements, with zero-point motion. This is the rms force that the harmonic constants miss in them, as a share of the whole, at the first of 100, 300 and 600 K where it passes 40%. A large share need not shift an element's mean frequency much.

| T (K) | All atoms of S12 | Cl | Pt | Pb |
| --- | --- | --- | --- | --- |
| 300 | 33% | 33% | 18% | 50% |
| 600 | 58% | 58% | 27% | 75% |

The motion is harmonic, so the peaks are symmetric. These values have no error bar of their own. In S12 58% of the rms force at 600 K isn't harmonic, so its values at that temperature and above are rough. For Pb in S12 50% of the rms force isn't harmonic at 300 K, so that element's motion is rough from there. No separate long-range electric term is added to the phonons, so the splitting of longitudinal from transverse optical modes is missing at Γ and rough near it.
